# Simulated properties of Sr3V5F26, polymorph S8

The nominal charges in Sr3V5F26 are Sr +2, V +4 and F -1. A structure search gave the polymorphs and their orderings their names. “The learned potential” is the interatomic potential of that search. Our DFT code, like VASP, is a plane-wave DFT code. r²SCAN+EpsX is a hybrid whose share of exact exchange is set by the crystal's calculated ε∞. These logs supplement a report on the compound, whose other calculations supply the inputs that aren't derived here.

S8, an ordered state, as relaxed in r²SCAN+rVV10 with no U, in fractional coordinates:
P1; a 5.660, b 8.699, c 10.542, α 107.3, β 96.2, γ 103.2
Sr 0.629 0.775 0.841
Sr 0.391 0.312 0.451
Sr 0.371 0.455 0.069
V 0.000 0.440 0.752
V 0.181 0.051 0.712
V 0.994 0.830 0.171
V 0.784 0.190 0.162
V 0.681 0.700 0.443
F 0.733 0.670 0.037
F 0.338 0.523 0.849
F 0.196 0.691 0.151
F 0.174 0.979 0.322
F 0.947 0.986 0.801
F 0.984 0.201 0.682
F 0.755 0.382 0.136
F 0.971 0.864 0.553
F 0.359 0.910 0.736
F 0.968 0.264 0.330
F 0.531 0.853 0.441
F 0.993 0.658 0.801
F 0.808 0.718 0.283
F 0.769 0.967 0.183
F 0.362 0.218 0.863
F 0.507 0.186 0.240
F 0.935 0.402 0.901
F 0.406 0.527 0.327
F 0.093 0.899 0.040
F 0.080 0.222 0.101
F 0.685 0.388 0.660
F 0.341 0.114 0.593
F 0.620 0.056 0.999
F 0.820 0.534 0.438
F 0.138 0.446 0.607
F 0.560 0.660 0.591
Sr has 7 to 9 F at 2.40–2.82 Å; V has 6 F at 1.73–2.00 Å.
By those neighbours, the Sr polyhedra share corners and edges with one another and form chains; the V polyhedra share corners with one another and form isolated groups. All the bonds between cations and anions together form a three-dimensional network.

A calculation below may use another cell or other axes, or relax the structure again.

## Magnetism of Sr3V5F26, polymorph S8

These runs look for the magnetic ground state. They fix a Hubbard U, try several fillings of the open shells, and go on to compare spin orders where there are any to compare.

Starting structure, polymorph S8, as r²SCAN+rVV10 relaxed it
atoms  volume (Å³ an atom)
34     13.930

Our DFT code, linear response in r²SCAN+U, polymorph S8, in a first state, with U in = V 4.0 eV, cell repeated 2×1×1
Crystal: 68 atoms, lattice volume = 947.262 Å³
V (atom 26 and its equivalents): n₀ = 2.8238, χ₀ = -0.3009 eV⁻¹, χ = -0.1198 eV⁻¹, U = 5.021 eV
V (atom 27 and its equivalents): n₀ = 2.8100, χ₀ = -0.3027 eV⁻¹, χ = -0.1196 eV⁻¹, U = 5.060 eV
V (atom 28 and its equivalents): n₀ = 2.8185, χ₀ = -0.3025 eV⁻¹, χ = -0.1194 eV⁻¹, U = 5.072 eV
V (atom 29 and its equivalents): n₀ = 2.8163, χ₀ = -0.3014 eV⁻¹, χ = -0.1201 eV⁻¹, U = 5.007 eV
V (atom 30 and its equivalents): n₀ = 2.8315, χ₀ = -0.3047 eV⁻¹, χ = -0.1194 eV⁻¹, U = 5.094 eV

Our DFT code, linear response in r²SCAN+U, polymorph S8, in the lowest state of the search below, with U in = V 5.05 eV, cell repeated 2×1×1
Crystal: 68 atoms, lattice volume = 947.262 Å³
V (atom 26 and its equivalents): n₀ = 2.7862, χ₀ = -0.2925 eV⁻¹, χ = -0.1185 eV⁻¹, U = 5.017 eV
V (atom 27 and its equivalents): n₀ = 2.7722, χ₀ = -0.2939 eV⁻¹, χ = -0.1182 eV⁻¹, U = 5.055 eV
V (atom 28 and its equivalents): n₀ = 2.7811, χ₀ = -0.2940 eV⁻¹, χ = -0.1180 eV⁻¹, U = 5.071 eV
V (atom 29 and its equivalents): n₀ = 2.7784, χ₀ = -0.2928 eV⁻¹, χ = -0.1188 eV⁻¹, U = 5.002 eV
V (atom 30 and its equivalents): n₀ = 2.7937, χ₀ = -0.2958 eV⁻¹, χ = -0.1180 eV⁻¹, U = 5.091 eV

U by element, polymorph S8. The U used comes from the state before the last search, as the mean over that element's sites, and the last column is how far it moves when recalculated in that search's lowest state
element  U used (eV)  from             change (eV)
V        5.05         linear response  0.0

Occupation-matrix control in r²SCAN+U, polymorph S8, V with 1 electrons: 5 of 5 starts converged, and the lowest 5 end within 1 meV an ion of each other
above lowest (eV an ion)  gap (eV)  moments (μB)
0.0000                    3.42      V |m| 0.78 to 0.79

Our DFT code, U-ramping in r²SCAN+U, polymorph S8 (some columns)
ramp step   1: up U = 0.0000 eV  F+E_penalty+E_count = -46346.01233767 eV  (n_scf = 32, accepted)
ramp step   2: up U = 0.2500 eV  F+E_penalty+E_count = -46345.05300973 eV  (n_scf = 14, accepted)
ramp step   3: up U = 0.5000 eV  F+E_penalty+E_count = -46344.09806965 eV  (n_scf = 14, accepted)
ramp step   4: up U = 1.0000 eV  F+E_penalty+E_count = -46342.20056115 eV  (n_scf = 18, accepted)
ramp step   5: up U = 1.5000 eV  F+E_penalty+E_count = -46340.31883384 eV  (n_scf = 18, accepted)
ramp step   6: up U = 2.2500 eV  F+E_penalty+E_count = -46337.52500520 eV  (n_scf = 21, accepted)
ramp step   7: up U = 3.0000 eV  F+E_penalty+E_count = -46334.76541213 eV  (n_scf = 22, accepted)
ramp step   8: up U = 3.7500 eV  F+E_penalty+E_count = -46332.04023463 eV  (n_scf = 22, accepted)
ramp step   9: up U = 4.5000 eV  F+E_penalty+E_count = -46329.34992243 eV  (n_scf = 23, accepted)
ramp step  10: up U = 5.0500 eV  F+E_penalty+E_count = -46327.39952490 eV  (n_scf = 22, accepted)

The routes to the ground state at that U, polymorph S8. Each is named for its start, which the run is free to leave. The fillings tried have the nominal charge's count of electrons, or one within an electron of it. Where none of them beat the state that the search began with, an element's lowest filling is that state's
route                          E (eV)        gap (eV)  moments (μB)
lowest of all                  -46327.39952  3.423     V +0.78,+0.78,+0.78,+0.79,+0.78
each element's lowest filling  -46327.39952  3.423     V +0.78,+0.78,+0.78,+0.79,+0.78
Our code's search              -46327.1671   3.126     V +0.78,+0.78,+0.78,+0.79,+0.78
U-ramping                      -46327.39952  3.423     V +0.78,+0.78,+0.78,+0.79,+0.78

The state that goes on, after relaxation of the cell and atoms in r²SCAN+U+D4, polymorph S8
state      atoms  volume (Å³ an atom)  space group  E (eV)        gap (eV)  moments (μB)
filling 1  34     14.317               P1           -46328.88345  3.402     V +0.79,+0.79,+0.79,+0.80,+0.78

The primitive cell to which the supercells and wavevectors below refer, and its spins, polymorph S8
a =   5.7900   0.0139  -0.0280  (Å; length 5.790)
b =  -2.0106   8.4428   0.0060  (Å; length 8.679)
c =  -1.2412  -3.4635   9.9597  (Å; length 10.618)
element  fractional position   moment (μB)
V        0.0036 0.4396 0.7459  +0.79
V        0.1845 0.0502 0.7133  +0.79
V        0.9887 0.8285 0.1725  +0.79
V        0.7826 0.1919 0.1647  +0.80
V        0.6843 0.7014 0.4436  +0.78

Collinear spin orders in r²SCAN+U, polymorph S8: the lowest 14 of 34, each against parallel spins in its own supercell (rows of the matrix on the primitive cell)
supercell    spins       above parallel (meV a primitive cell)  gap (eV)
100/020/001  uududddudu  0.168                                  3.41
100/010/002  uuuuuddddd  0.254                                  3.40
101/010/002  uduuududdd  0.339                                  3.43
200/010/001  uduuududdd  0.502                                  3.43
100/010/001  uuddu       1.161                                  3.40
101/011/002  ududdduduu  1.348                                  3.43
101/010/002  uddduduuud  1.368                                  3.43
100/010/001  uuddd       1.626                                  3.40
100/020/001  uuududddud  1.644                                  3.42
101/011/002  ududududud  1.814                                  3.43
101/011/002  uuududddud  1.846                                  3.44
100/010/001  udddd       1.862                                  3.41
100/020/001  uuduuddudd  2.154                                  3.41
100/010/001  uuuud       2.276                                  3.39

The order that is called the lowest from here on, polymorph S8
uuuuu in 100/010/001

Heisenberg fit, E = −Σ J s·s′ over pairs of unit spins within 7.0 Å, polymorph S8: 34 orders, rms energy 3.666 meV, rms miss of an order that is left out 0.267 meV
pair  distance (Å)  pairs a cell  J (meV)         error (meV)
V–V   3.64–3.70     2             0.938           0.023
V–V   3.83–3.85     2             0.515           0.024
V–V   4.76–4.86     3             0.022           0.019
V–V   4.97–5.06     2             0.035           0.022
V–V   5.17–5.20     3             0.043           0.018
V–V   5.28–5.38     3             0.020           0.018
V–V   5.52–5.52     1             0.007           0.033
V–V   5.63–5.63     1             0.021           0.031
V–V   5.78–5.88     10            0.001           0.006
V–V   6.00–6.00     1             not determined
V–V   6.36–6.36     1             not determined
V–V   6.56–6.56     1             not determined
V–V   6.79–6.79     1             not determined
V–V   6.89–6.89     1             not determined

Our DFT code, HSE06, polymorph S8, the lowest order, run in supercell 100/020/001
Crystal: 68 atoms, lattice volume = 973.565 Å³
Magnetization: 10.0000 μB (282.0000 up, 272.0000 down)
Absolute magnetization: 11.4473 μB (∫|ρ↑−ρ↓|, with the PAW one-centre terms)
E sigma→0 (E₀):  -92493.150305 eV

Our DFT code, HSE06, polymorph S8, a rival (uududddudu in 100/020/001), run in supercell 100/020/001
Crystal: 68 atoms, lattice volume = 973.565 Å³
Magnetization: 0.0000 μB (277.0000 up, 277.0000 down)
Absolute magnetization: 11.4451 μB (∫|ρ↑−ρ↓|, with the PAW one-centre terms)
E sigma→0 (E₀):  -92493.150145 eV

That rival above the lowest order, polymorph S8. It is the closest among the orders that fit one supercell with the lowest, kept their moments before the hybrid and differ from it in the fitted pairs' alignments. The hybrid's difference is rounded to a hundredth of a meV
functional  meV a primitive cell
r²SCAN+U    0.168
HSE06       0.080

Classical Monte Carlo on the fitted couplings, without anisotropy, polymorph S8. Those that aren't determined keep the damped fit's own values. The order parameter m is the root of the spins' share in their strongest wavevector, and the other columns are the largest cell's. χ is from the net moment's mean square with nothing subtracted, so in a cell with a net moment it grows with the cell
T (K)  m, 480 spins  m, 960 spins  m, 3840 spins  C (k_B a spin)  χ (μB/T a spin)  net moment / saturation  wavevector
0.424  0.891         0.887         0.882          0.99            988              0.882                    0 0 0
0.563  0.852         0.847         0.837          1.09            670              0.837                    0 0 0
0.748  0.795         0.783         0.771          1.08            429              0.771                    0 0 0
0.992  0.702         0.682         0.668          1.25            242              0.668                    0 0 0
1.32   0.512         0.493         0.449          1.25            82.6             0.448                    0 0 0
1.75   0.267         0.208         0.119          1.03            1.73             0.070                    0 0.125 0
2.16   0.230         0.175         0.099          0.75            0.578            0.044                    0 0.125 0
2.87   0.212         0.158         0.086          0.77            0.263            0.035                    0.083 0 0

Peaks in that Monte Carlo, polymorph S8
spins  peak of m's variance (K)  maximum of smoothed C (K)  its height (k_B a spin)
480    1.4                       1.32                       1.33
960    1.42                      1.32                       1.44
3840   1.41                      1.23                       1.43
peak of m's variance for 8 sets of couplings drawn from the fit's errors, each cooled through half as many temperatures, 480 spins (K): 1.26, 1.46, 0.98, 0.98, 1.82, 1.49, 1.44, 1.16
their standard deviation (K): 0.29
m at the lowest temperature (0.128 K), from the smallest cell to the largest: 0.969, 0.968, 0.966
the largest cell's strongest wavevector at the 34 temperatures below the peak: 0 0 0 at 34
its highest m there: 0.966

The lowest order after its own relaxation in r²SCAN+U+D4, polymorph S8
state         atoms  volume (Å³ an atom)  space group  E (eV)        gap (eV)  moments (μB)
lowest order  34     14.317               P1           -46328.88345  3.402     V +0.79,+0.79,+0.79,+0.80,+0.78



Our DFT code, the lowest of the runs with spin–orbit coupling, polymorph S8. Fully relativistic potentials give this energy a zero of its own.
r²SCAN+U gives a shell that isn't half full too little orbital moment, in an f shell by several times, so its orbital and total moments here are unreliable
Magnetization: |M| = 4.9981 μB,  M = (+3.9549, -3.0554, +0.0645) μB
E sigma→0 (E₀):  -46308.900231 eV
--- Hubbard shell moments (per corrected site; Tr N in electrons; μ in μ_B) ---
  shell 0 (V): Tr N=2.7760  μ_S=(+0.8051, -0.6220, +0.0131)  μ_L=(-0.0171, +0.0143, -0.0016)  μ=(+0.7880, -0.6077, +0.0115)
  shell 1 (V): Tr N=2.7634  μ_S=(+0.8043, -0.6213, +0.0132)  μ_L=(-0.0166, +0.0147, +0.0004)  μ=(+0.7877, -0.6066, +0.0136)
  shell 2 (V): Tr N=2.7688  μ_S=(+0.8044, -0.6213, +0.0131)  μ_L=(-0.0195, +0.0137, -0.0017)  μ=(+0.7849, -0.6077, +0.0114)
  shell 3 (V): Tr N=2.7676  μ_S=(+0.8008, -0.6186, +0.0131)  μ_L=(-0.0185, +0.0133, -0.0010)  μ=(+0.7822, -0.6053, +0.0120)
  shell 4 (V): Tr N=2.7856  μ_S=(+0.8209, -0.6341, +0.0134)  μ_L=(-0.0145, +0.0135, -0.0009)  μ=(+0.8064, -0.6206, +0.0125)

Our DFT code, high-frequency dielectric tensor by linear response in HSE06, polymorph S8, and the hybrid's share of exact exchange
  2.256   -0.019    0.001
 -0.019    2.317   -0.004
  0.001   -0.004    2.333
3 / trace = 3 / 6.907 = 0.434

On the structure relaxed in r2SCAN+EpsX+D4, polymorph S8 (34 atoms, P1, 13.931 Å³ an atom). The gaps are between the points of a coarse k-mesh, and so are upper limits
method and order              E (eV)        gap (eV)  net moment (μB)  moments (μB)
r2SCAN+EpsX+D4, lowest order  -46314.97406  7.585     5.0              V +0.77,+0.76,+0.76,+0.77,+0.75
HSE06+D4, lowest order        -46249.486    3.366     5.0              V +0.75,+0.74,+0.74,+0.75,+0.73

The lowest order's own cell after that relaxation, and its moments over 0.3 μB, polymorph S8
a =   5.7652   0.0203  -0.0401  (Å; length 5.765)
b =  -1.9924   8.3326   0.0112  (Å; length 8.567)
c =  -1.2611  -3.4195   9.8614  (Å; length 10.513)
element  fractional position   moment (μB)
V        0.0041 0.4395 0.7440  +0.77
V        0.1850 0.0500 0.7138  +0.77
V        0.9859 0.8267 0.1730  +0.76
V        0.7819 0.1926 0.1653  +0.77
V        0.6868 0.7023 0.4442  +0.76

### Limits

An order is the lowest only among the collinear ones that were tried, and on the one state of the open shells that they started from. Any temperature is for classical spins with fitted couplings. For an open f shell that isn't half filled, those leave out the shell's large anisotropy, and the temperature is no prediction.

## Thermal expansion and heat capacity of polymorph S8

The phonons here are calculated in the learned interatomic potential that was used for the structure search.

A harmonic crystal doesn't expand. A real one does because its frequencies change with strain, so that straining it can lower the phonons' free energy at the cost of some elastic energy. Two routes are taken. The first expands to first order about the static structure, which gives every direction. The second finds the least of the free energy over several volumes, which also gives the bulk modulus against temperature, but it keeps the static shape of the cell at each volume. Neither includes the change of frequency that the phonons' own amplitudes bring.

### Polymorph S8

The structure (P1, 34 atoms) was taken from DFT and relaxed again in the learned potential, since phonons need a structure at rest in the forces that are used. Its volume went from 13.930 to 14.066 Å³ per atom, a change of 1.0%, and the furthest that an atom moved within the cell was 0.142 Å. The conventional cell is then a = 5.748, b = 8.665 and c = 10.520 Å, with α = 106.9°, β = 96.5° and γ = 103.4°.

The force constants come from moving each of the 34 atoms of the primitive cell by ±0.02 Å along three axes, in a supercell of 2890 atoms. On a mesh of 10×8×6 wave vectors, which avoids Γ, the frequencies reach 24.10 THz and average 9.08 THz. The lowest is 0.11 THz, so none is imaginary.

The mesh's modes are spread as follows, per atom of the crystal. Each mode is divided among the elements by their shares of its kinetic energy.

| Frequency (THz) | All | F | V | Sr |
| --- | --- | --- | --- | --- |
| 0.00 to 0.80 | 0.0262 | 0.0164 | 0.0043 | 0.0055 |
| 0.80 to 1.61 | 0.1256 | 0.0796 | 0.0182 | 0.0278 |
| 1.61 to 2.41 | 0.2063 | 0.1422 | 0.0285 | 0.0355 |
| 2.41 to 3.21 | 0.2010 | 0.1359 | 0.0234 | 0.0417 |
| 3.21 to 4.02 | 0.1989 | 0.1282 | 0.0203 | 0.0504 |
| 4.02 to 4.82 | 0.1824 | 0.1263 | 0.0129 | 0.0432 |
| 4.82 to 5.62 | 0.1773 | 0.1368 | 0.0116 | 0.0289 |
| 5.62 to 6.43 | 0.1676 | 0.1423 | 0.0118 | 0.0135 |
| 6.43 to 7.23 | 0.1300 | 0.1160 | 0.0092 | 0.0049 |
| 7.23 to 8.03 | 0.1429 | 0.1197 | 0.0199 | 0.0033 |
| 8.03 to 8.84 | 0.1516 | 0.1252 | 0.0230 | 0.0034 |
| 8.84 to 9.64 | 0.2137 | 0.1839 | 0.0274 | 0.0024 |
| 9.64 to 10.44 | 0.1352 | 0.1126 | 0.0210 | 0.0016 |
| 10.44 to 11.25 | 0.1447 | 0.1134 | 0.0301 | 0.0013 |
| 11.25 to 12.05 | 0.0319 | 0.0240 | 0.0077 | 0.0002 |
| 12.85 to 13.66 | 0.0294 | 0.0256 | 0.0037 | 0.0001 |
| 14.46 to 15.26 | 0.0882 | 0.0831 | 0.0050 | 0.0001 |
| 15.26 to 16.07 | 0.0680 | 0.0596 | 0.0083 | 0.0001 |
| 16.07 to 16.87 | 0.0487 | 0.0380 | 0.0106 | 0.0001 |
| 16.87 to 17.68 | 0.0369 | 0.0276 | 0.0092 | 0.0001 |
| 17.68 to 18.48 | 0.0973 | 0.0677 | 0.0295 | 0.0001 |
| 18.48 to 19.28 | 0.0743 | 0.0514 | 0.0227 | 0.0001 |
| 19.28 to 20.09 | 0.0811 | 0.0632 | 0.0178 | 0.0001 |
| 20.09 to 20.89 | 0.1107 | 0.0907 | 0.0198 | 0.0001 |
| 20.89 to 21.69 | 0.0572 | 0.0402 | 0.0169 | 0.0001 |
| 21.69 to 22.50 | 0.0333 | 0.0210 | 0.0123 | 0.0001 |
| 22.50 to 23.30 | 0.0102 | 0.0061 | 0.0041 | 0.0000 |
| 23.30 to 24.10 | 0.0294 | 0.0174 | 0.0120 | 0.0000 |

#### Heat capacity and entropy

With x = hν/kT, a mode adds k·x²eˣ/(eˣ − 1)² to the heat capacity, k[x/(eˣ − 1) − ln(1 − e⁻ˣ)] to the entropy, and hν/2 + kT ln(1 − e⁻ˣ) to the free energy. These are averaged over the mesh, and given per atom. The mean square frequency is 121.05 THz², which corresponds to a Debye temperature of (h/k)·√(5⟨ν²⟩/3) = 682 K.

| T (K) | Free energy (meV) | Energy (meV) | Entropy (k) | Cv (k) | Cv (J/(g K)) |
| --- | --- | --- | --- | --- | --- |
| 0 | 56.32 | 56.32 | 0.0000 | 0.0000 | 0.0000 |
| 30 | 56.20 | 56.58 | 0.1454 | 0.2878 | 0.0804 |
| 40 | 56.03 | 56.89 | 0.2496 | 0.4437 | 0.1240 |
| 50 | 55.77 | 57.34 | 0.3652 | 0.5974 | 0.1670 |
| 75 | 54.65 | 59.02 | 0.6763 | 0.9538 | 0.2666 |
| 100 | 52.85 | 61.41 | 0.9937 | 1.2582 | 0.3516 |
| 125 | 50.38 | 64.41 | 1.3025 | 1.5107 | 0.4222 |
| 150 | 47.25 | 67.89 | 1.5970 | 1.7204 | 0.4808 |
| 200 | 39.18 | 76.04 | 2.1389 | 2.0432 | 0.5710 |
| 250 | 28.90 | 85.37 | 2.6208 | 2.2721 | 0.6350 |
| 300 | 16.67 | 95.53 | 3.0504 | 2.4354 | 0.6806 |
| 350 | 2.68 | 106.29 | 3.4351 | 2.5534 | 0.7136 |
| 400 | −12.88 | 117.49 | 3.7820 | 2.6400 | 0.7378 |
| 450 | −29.86 | 129.01 | 4.0969 | 2.7049 | 0.7559 |
| 500 | −48.14 | 140.77 | 4.3845 | 2.7543 | 0.7697 |
| 600 | −88.18 | 164.83 | 4.8933 | 2.8230 | 0.7889 |
| 700 | −132.28 | 189.36 | 5.3320 | 2.8669 | 0.8012 |
| 800 | −179.92 | 214.20 | 5.7169 | 2.8965 | 0.8095 |
| 900 | −230.68 | 239.25 | 6.0593 | 2.9174 | 0.8153 |
| 1000 | −284.25 | 264.46 | 6.3675 | 2.9326 | 0.8196 |

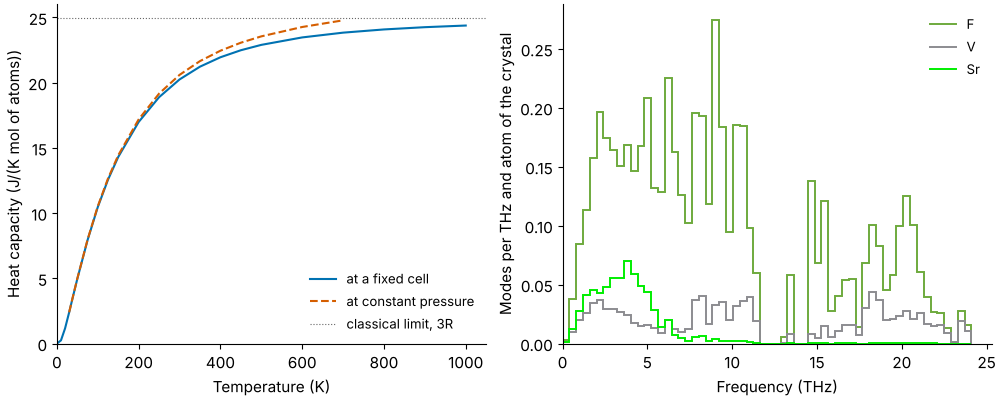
The lattice's heat capacity in S8 (left), and the density of the phonons from which it comes, divided among the elements by their shares of each mode's kinetic energy (right). The curve at constant pressure ends before the strain from warming passes 1.7% in the mean or 3% in one direction.

#### Stiffness

The cell was strained by ±0.6% in each of the six Voigt directions, with shears as engineering strains, and its atoms were relaxed each time. x, y and z are the Cartesian axes in which the conventional cell's unit vectors are a = (1.000, 0.001, −0.001), b = (−0.232, 0.973, 0.001), c = (−0.113, −0.327, 0.938). Stresses are in GPa, and positive in tension.

| Strain | xx | yy | zz | yz | xz | xy | Energy (meV/atom) | Largest shift (Å) |
| --- | --- | --- | --- | --- | --- | --- | --- | --- |
| +xx | 0.209 | 0.196 | 0.130 | −0.002 | 0.029 | −0.027 | 0.058 | 0.039 |
| −xx | −0.211 | −0.205 | −0.133 | 0.005 | −0.028 | 0.029 | 0.059 | 0.038 |
| +yy | 0.195 | 0.370 | 0.126 | −0.007 | −0.010 | −0.001 | 0.098 | 0.037 |
| −yy | −0.206 | −0.384 | −0.128 | 0.005 | 0.010 | 0.000 | 0.101 | 0.037 |
| +zz | 0.128 | 0.125 | 0.465 | 0.019 | 0.046 | −0.026 | 0.126 | 0.030 |
| −zz | −0.134 | −0.128 | −0.479 | −0.021 | −0.050 | 0.025 | 0.129 | 0.032 |
| +yz | −0.005 | −0.007 | 0.019 | 0.090 | 0.010 | −0.028 | 0.027 | 0.025 |
| −yz | 0.003 | 0.005 | −0.021 | −0.092 | −0.009 | 0.027 | 0.027 | 0.025 |
| +xz | 0.028 | −0.012 | 0.045 | 0.011 | 0.080 | 0.020 | 0.025 | 0.032 |
| −xz | −0.029 | 0.008 | −0.049 | −0.008 | −0.086 | −0.019 | 0.025 | 0.027 |
| +xy | −0.030 | −0.002 | −0.027 | −0.027 | 0.021 | 0.168 | 0.047 | 0.021 |
| −xy | 0.026 | −0.001 | 0.023 | 0.027 | −0.019 | −0.171 | 0.048 | 0.020 |

Each column of the stiffness is the difference between two such stresses over 0.012. So C₁₁ = (0.209 − (−0.211))/0.012 = 35.0 GPa. Making the matrix symmetric and giving it the relaxed structure's symmetry changes no entry by more than 0.1 GPa.

| C (GPa) | xx | yy | zz | yz | xz | xy |
| --- | --- | --- | --- | --- | --- | --- |
| xx | 35.0 | 33.4 | 21.8 | −0.6 | 4.8 | −4.7 |
| yy | 33.4 | 62.9 | 21.1 | −1.0 | −1.7 | −0.1 |
| zz | 21.8 | 21.1 | 78.6 | 3.3 | 7.9 | −4.2 |
| yz | −0.6 | −1.0 | 3.3 | 15.2 | 1.6 | −4.6 |
| xz | 4.8 | −1.7 | 7.9 | 1.6 | 13.8 | 3.3 |
| xy | −4.7 | −0.1 | −4.2 | −4.6 | 3.3 | 28.2 |

Its least eigenvalue is 6.5 GPa, so it resists every strain. Its inverse is the compliance S, and one over the sum of S's upper left nine entries is the static bulk modulus under even pressure, 28.8 GPa.

#### Grüneisen parameters

The force constants were calculated again in each of the twelve strained cells. A mode with eigenvector e and angular frequency ω then has γᵢ = −⟨e|∂D/∂εᵢ|e⟩/(2ω²) = −∂ln ω/∂εᵢ, where D is the dynamical matrix, and its volume parameter is the mean of γ along x, y and z. The optical modes at Γ are these. Modes within 0.005 THz share their mean. No separate long-range electric term is added to the phonons, so the splitting of longitudinal from transverse optical modes is missing at Γ and rough near it.

| Mode | THz | Mostly | γ xx | γ yy | γ zz | γ volume |
| --- | --- | --- | --- | --- | --- | --- |
| 4 | 1.13 | F 83% | 0.66 | −2.03 | −5.10 | −2.15 |
| 5 | 1.20 | F 74% | 5.26 | 9.41 | −0.88 | 4.60 |
| 6 | 1.68 | F 59% | 1.15 | 4.13 | 0.80 | 2.02 |
| 7 | 1.73 | F 62% | 1.96 | 2.84 | −0.05 | 1.58 |
| 8 | 1.93 | F 83% | 2.16 | 1.13 | −2.06 | 0.41 |
| 9 | 1.99 | F 73% | 1.70 | 2.47 | 1.06 | 1.75 |
| 10 | 2.04 | F 73% | 2.16 | 2.13 | 0.07 | 1.45 |
| 11 | 2.28 | F 72% | 1.03 | 2.14 | 1.63 | 1.60 |
| 12 | 2.36 | F 79% | 1.19 | 0.44 | 1.46 | 1.03 |
| 13 | 2.45 | F 82% | 2.40 | 2.07 | 2.54 | 2.33 |
| 14 | 2.49 | F 65% | 1.42 | 2.08 | 2.37 | 1.95 |
| 15 | 2.66 | F 61% | 1.61 | 2.34 | 1.63 | 1.86 |
| 16 | 2.89 | F 75% | 1.62 | 2.16 | 2.19 | 1.99 |
| 17 | 3.01 | Sr 48% | 1.05 | 0.93 | 1.07 | 1.02 |
| 18 | 3.12 | F 77% | 2.04 | 1.92 | 2.69 | 2.22 |
| 19 | 3.18 | F 59% | 1.38 | 2.33 | 1.73 | 1.81 |
| 20 | 3.44 | F 48% | 0.97 | 1.11 | 1.51 | 1.20 |
| 21 | 3.52 | F 56% | 1.57 | 2.27 | 1.00 | 1.61 |
| 22 | 3.62 | F 74% | 0.75 | 0.83 | 0.19 | 0.59 |
| 23 | 3.77 | F 56% | 0.92 | 1.63 | 1.23 | 1.26 |
| 24 | 3.83 | F 81% | 0.73 | 1.71 | 1.55 | 1.33 |
| 25 | 3.88 | F 56% | 0.54 | 1.27 | 2.01 | 1.27 |
| 26 | 3.95 | F 73% | 0.54 | 1.33 | 0.84 | 0.90 |
| 27 | 4.02 | F 66% | 0.73 | 1.27 | 0.62 | 0.87 |
| 28 | 4.22 | F 75% | 1.08 | 0.91 | 0.97 | 0.99 |
| 29 | 4.25 | F 65% | 0.81 | 1.33 | 1.70 | 1.28 |
| 30 | 4.49 | F 75% | 0.78 | 2.03 | 0.99 | 1.26 |
| 31 | 4.61 | F 62% | 1.40 | 1.12 | 1.10 | 1.20 |
| 32 | 4.67 | F 78% | 0.76 | 0.74 | 0.96 | 0.82 |
| 33 | 4.95 | F 86% | 1.12 | 1.15 | 0.91 | 1.06 |
| 34 | 4.98 | F 77% | 1.09 | 1.49 | 1.45 | 1.34 |
| 35 | 5.10 | F 83% | 0.70 | 1.43 | 1.27 | 1.13 |
| 36 | 5.16 | F 77% | 0.71 | 1.21 | 2.01 | 1.31 |
| 37 | 5.29 | F 71% | 0.96 | 0.95 | 1.83 | 1.25 |
| 38 | 5.51 | F 83% | 0.67 | 0.58 | 1.18 | 0.81 |
| 39 | 5.68 | F 83% | 1.00 | 0.31 | 1.46 | 0.92 |
| 40 | 5.89 | F 90% | 0.52 | 0.79 | 1.12 | 0.81 |
| 41 | 6.02 | F 78% | 1.18 | 1.10 | 0.83 | 1.04 |
| 42 | 6.10 | F 89% | 0.36 | 0.48 | 0.73 | 0.52 |
| 43 | 6.27 | F 81% | 0.75 | 0.77 | 0.43 | 0.65 |
| 44 | 6.41 | F 87% | 0.74 | 1.50 | 1.14 | 1.13 |
| 45 | 6.60 | F 86% | 0.77 | 0.39 | 1.16 | 0.77 |
| 46 | 6.78 | F 85% | 0.82 | 0.85 | 0.46 | 0.71 |
| 47 | 6.94 | F 93% | 0.94 | 0.73 | 0.42 | 0.70 |
| 48 | 7.21 | F 91% | 0.82 | 1.03 | 0.71 | 0.85 |
| 49 | 7.23 | F 89% | 0.43 | 0.58 | 0.41 | 0.48 |
| 50 | 7.60 | F 82% | 0.33 | 0.55 | 0.53 | 0.47 |
| 51 | 7.83 | F 89% | 0.42 | 0.50 | 0.59 | 0.50 |
| 52 | 7.89 | F 81% | 0.41 | 0.57 | 0.56 | 0.52 |
| 53 | 7.93 | F 82% | 0.48 | 0.08 | 0.10 | 0.22 |
| 54 | 8.10 | F 79% | 0.23 | 0.34 | 0.45 | 0.34 |
| 55 | 8.21 | F 79% | 0.43 | 0.29 | 0.50 | 0.41 |
| 56 | 8.39 | F 83% | 0.30 | 0.53 | 0.41 | 0.41 |
| 57 | 8.42 | F 80% | 0.36 | 0.68 | −0.05 | 0.33 |
| 58 | 8.80 | F 88% | 0.40 | 0.45 | 0.37 | 0.41 |
| 59 | 8.86 | F 92% | 0.44 | 0.35 | 0.10 | 0.29 |
| 60 | 9.03 | F 82% | 0.38 | 0.47 | 0.22 | 0.36 |
| 61 | 9.12 | F 90% | 0.19 | 0.19 | 0.44 | 0.27 |
| 62 | 9.18 | F 88% | 0.38 | 0.29 | 0.60 | 0.42 |
| 63 | 9.25 | F 90% | 0.38 | 0.20 | 0.11 | 0.23 |
| 64 | 9.38 | F 78% | 0.42 | 0.58 | 0.08 | 0.36 |
| 65 | 9.54 | F 77% | 0.85 | 0.57 | 0.18 | 0.53 |
| 66 | 9.55 | F 84% | 0.28 | 0.73 | 0.25 | 0.42 |
| 67 | 9.80 | F 79% | 0.33 | 0.59 | 0.73 | 0.55 |
| 68 | 10.06 | F 85% | 0.31 | 0.57 | 0.49 | 0.46 |
| 69 | 10.25 | F 86% | 0.22 | 0.57 | 0.05 | 0.28 |
| 70 | 10.34 | F 81% | 0.14 | 0.42 | 0.25 | 0.27 |
| 71 | 10.50 | F 85% | 0.28 | 0.65 | 0.10 | 0.34 |
| 72 | 10.54 | F 87% | 0.26 | 0.65 | 0.55 | 0.49 |
| 73 | 10.76 | F 75% | 0.46 | 0.83 | 0.59 | 0.63 |
| 74 | 10.82 | F 73% | 0.40 | 0.61 | 0.47 | 0.49 |
| 75 | 11.10 | F 71% | 0.61 | 0.83 | 0.13 | 0.52 |
| 76 | 11.40 | F 75% | 0.72 | 1.03 | 0.42 | 0.72 |
| 77 | 13.23 | F 87% | 1.00 | 0.39 | 0.73 | 0.71 |
| 78 | 14.53 | F 95% | 0.98 | 0.28 | 0.93 | 0.73 |
| 79 | 14.59 | F 95% | 0.02 | 0.61 | 0.11 | 0.25 |
| 80 | 14.94 | F 94% | 0.38 | 0.58 | 0.56 | 0.51 |
| 81 | 15.31 | F 93% | 0.54 | 0.51 | 0.54 | 0.53 |
| 82 | 15.67 | F 84% | 0.54 | 0.49 | 0.46 | 0.50 |
| 83 | 15.97 | F 81% | 0.48 | 0.76 | 1.07 | 0.77 |
| 84 | 16.77 | F 79% | 0.23 | 0.88 | 0.92 | 0.68 |
| 85 | 17.03 | F 75% | 0.28 | 0.52 | 0.76 | 0.52 |
| 86 | 17.48 | F 60% | 0.60 | 0.39 | 0.29 | 0.43 |
| 87 | 17.77 | F 71% | 0.41 | 0.58 | 0.46 | 0.49 |
| 88 | 17.96 | F 74% | 0.41 | 0.57 | 0.61 | 0.53 |
| 89 | 18.24 | F 73% | 0.21 | 0.37 | 0.49 | 0.36 |
| 90 | 18.45 | F 68% | 0.25 | 0.61 | 0.58 | 0.48 |
| 91 | 18.85 | F 68% | 0.32 | 0.27 | 0.43 | 0.34 |
| 92 | 19.11 | F 74% | 0.02 | 0.42 | 0.47 | 0.30 |
| 93 | 19.65 | F 67% | 0.35 | −0.13 | 0.63 | 0.29 |
| 94 | 20.08 | F 70% | 0.26 | 0.07 | 0.24 | 0.19 |
| 95 | 20.20 | F 87% | 0.23 | 0.29 | 0.41 | 0.31 |
| 96 | 20.27 | F 88% | 0.08 | 0.23 | 0.25 | 0.19 |
| 97 | 20.45 | F 82% | 0.08 | 0.01 | 0.33 | 0.14 |
| 98 | 20.79 | F 89% | 0.27 | 0.44 | 0.44 | 0.39 |
| 99 | 21.15 | F 76% | 0.16 | −0.01 | 0.27 | 0.14 |
| 100 | 21.50 | F 71% | 0.19 | 0.21 | 0.38 | 0.26 |
| 101 | 23.03 | F 58% | 0.26 | 0.05 | 0.27 | 0.19 |
| 102 | 23.29 | F 60% | 0.07 | 0.03 | 0.05 | 0.05 |

Over the whole mesh, with the branches numbered by frequency at each wave vector:

| Branch | Range (THz) | Mean γ | Its standard deviation | Heat capacity at 300 K (k) | Mostly |
| --- | --- | --- | --- | --- | --- |
| 1 | 0.11 to 1.07 | −3.63 | 6.56 | 0.999 | F 64% |
| 2 | 0.29 to 1.25 | 0.21 | 1.68 | 0.998 | F 63% |
| 3 | 0.51 to 1.39 | 0.41 | 1.16 | 0.997 | F 65% |
| 4 | 1.04 to 1.50 | 0.70 | 1.08 | 0.996 | F 63% |
| 5 | 1.20 to 1.64 | 1.40 | 1.02 | 0.995 | F 62% |
| 6 | 1.49 to 1.80 | 1.09 | 0.71 | 0.994 | F 64% |
| 7 | 1.64 to 1.91 | 1.17 | 0.74 | 0.993 | F 66% |
| 8 | 1.79 to 1.99 | 1.31 | 0.60 | 0.992 | F 68% |
| 9 | 1.89 to 2.13 | 1.44 | 0.52 | 0.991 | F 69% |
| 10 | 2.01 to 2.21 | 1.39 | 0.42 | 0.990 | F 70% |
| 11 | 2.14 to 2.36 | 1.34 | 0.38 | 0.989 | F 73% |
| 12 | 2.26 to 2.49 | 1.40 | 0.37 | 0.988 | F 72% |
| 13 | 2.36 to 2.57 | 1.43 | 0.39 | 0.987 | F 72% |
| 14 | 2.44 to 2.64 | 1.48 | 0.40 | 0.986 | F 70% |
| 15 | 2.56 to 2.79 | 1.43 | 0.30 | 0.985 | F 68% |
| 16 | 2.69 to 2.92 | 1.54 | 0.30 | 0.983 | F 67% |
| 17 | 2.81 to 3.05 | 1.50 | 0.35 | 0.982 | F 65% |
| 18 | 2.93 to 3.15 | 1.58 | 0.31 | 0.981 | F 66% |
| 19 | 3.03 to 3.27 | 1.31 | 0.27 | 0.979 | F 67% |
| 20 | 3.13 to 3.46 | 1.35 | 0.22 | 0.977 | F 65% |
| 21 | 3.25 to 3.57 | 1.39 | 0.24 | 0.976 | F 66% |
| 22 | 3.41 to 3.66 | 1.25 | 0.26 | 0.974 | F 63% |
| 23 | 3.52 to 3.79 | 1.29 | 0.26 | 0.972 | F 62% |
| 24 | 3.65 to 3.87 | 1.26 | 0.21 | 0.970 | F 65% |
| 25 | 3.73 to 4.00 | 1.25 | 0.21 | 0.969 | F 64% |
| 26 | 3.89 to 4.15 | 1.24 | 0.24 | 0.967 | F 66% |
| 27 | 3.98 to 4.24 | 1.18 | 0.17 | 0.965 | F 67% |
| 28 | 4.16 to 4.37 | 1.28 | 0.15 | 0.962 | F 64% |
| 29 | 4.28 to 4.46 | 1.10 | 0.18 | 0.960 | F 66% |
| 30 | 4.39 to 4.57 | 1.12 | 0.13 | 0.958 | F 68% |
| 31 | 4.53 to 4.72 | 1.07 | 0.18 | 0.955 | F 73% |
| 32 | 4.66 to 4.85 | 1.03 | 0.17 | 0.953 | F 78% |
| 33 | 4.78 to 4.95 | 1.07 | 0.12 | 0.951 | F 77% |
| 34 | 4.89 to 5.10 | 1.16 | 0.13 | 0.949 | F 78% |
| 35 | 4.99 to 5.18 | 1.20 | 0.17 | 0.946 | F 78% |
| 36 | 5.15 to 5.31 | 1.22 | 0.13 | 0.944 | F 77% |
| 37 | 5.25 to 5.42 | 1.22 | 0.13 | 0.942 | F 75% |
| 38 | 5.42 to 5.60 | 1.04 | 0.12 | 0.938 | F 77% |
| 39 | 5.70 to 5.89 | 0.85 | 0.15 | 0.931 | F 86% |
| 40 | 5.84 to 6.01 | 1.08 | 0.18 | 0.928 | F 84% |
| 41 | 6.00 to 6.17 | 0.93 | 0.12 | 0.925 | F 85% |
| 42 | 6.09 to 6.28 | 0.82 | 0.13 | 0.923 | F 84% |
| 43 | 6.18 to 6.36 | 0.76 | 0.12 | 0.920 | F 85% |
| 44 | 6.33 to 6.53 | 0.80 | 0.09 | 0.917 | F 87% |
| 45 | 6.53 to 6.71 | 0.66 | 0.10 | 0.912 | F 90% |
| 46 | 6.65 to 6.90 | 0.78 | 0.10 | 0.908 | F 88% |
| 47 | 6.74 to 7.04 | 0.74 | 0.09 | 0.905 | F 89% |
| 48 | 7.01 to 7.20 | 0.58 | 0.11 | 0.899 | F 91% |
| 49 | 7.19 to 7.39 | 0.58 | 0.07 | 0.895 | F 90% |
| 50 | 7.55 to 7.69 | 0.43 | 0.06 | 0.885 | F 85% |
| 51 | 7.70 to 7.85 | 0.41 | 0.05 | 0.881 | F 82% |
| 52 | 7.82 to 7.94 | 0.42 | 0.07 | 0.877 | F 81% |
| 53 | 7.89 to 8.04 | 0.38 | 0.09 | 0.875 | F 82% |
| 54 | 8.05 to 8.18 | 0.42 | 0.05 | 0.871 | F 82% |
| 55 | 8.18 to 8.27 | 0.30 | 0.05 | 0.868 | F 79% |
| 56 | 8.24 to 8.42 | 0.29 | 0.09 | 0.864 | F 80% |
| 57 | 8.39 to 8.59 | 0.32 | 0.06 | 0.860 | F 81% |
| 58 | 8.63 to 8.83 | 0.36 | 0.06 | 0.852 | F 90% |
| 59 | 8.80 to 8.96 | 0.39 | 0.05 | 0.848 | F 88% |
| 60 | 8.94 to 9.05 | 0.35 | 0.06 | 0.844 | F 87% |
| 61 | 9.04 to 9.15 | 0.44 | 0.09 | 0.841 | F 91% |
| 62 | 9.10 to 9.21 | 0.39 | 0.07 | 0.839 | F 88% |
| 63 | 9.16 to 9.32 | 0.29 | 0.05 | 0.836 | F 84% |
| 64 | 9.29 to 9.39 | 0.30 | 0.06 | 0.832 | F 82% |
| 65 | 9.48 to 9.63 | 0.52 | 0.04 | 0.826 | F 82% |
| 66 | 9.56 to 9.75 | 0.44 | 0.04 | 0.823 | F 84% |
| 67 | 9.68 to 9.93 | 0.55 | 0.05 | 0.817 | F 80% |
| 68 | 10.06 to 10.16 | 0.33 | 0.04 | 0.807 | F 89% |
| 69 | 10.23 to 10.34 | 0.31 | 0.03 | 0.802 | F 82% |
| 70 | 10.33 to 10.45 | 0.33 | 0.04 | 0.798 | F 82% |
| 71 | 10.50 to 10.56 | 0.38 | 0.11 | 0.794 | F 87% |
| 72 | 10.53 to 10.66 | 0.55 | 0.12 | 0.792 | F 86% |
| 73 | 10.68 to 10.79 | 0.55 | 0.04 | 0.787 | F 76% |
| 74 | 10.82 to 11.01 | 0.54 | 0.02 | 0.780 | F 71% |
| 75 | 11.10 to 11.27 | 0.51 | 0.02 | 0.771 | F 70% |
| 76 | 11.37 to 11.47 | 0.75 | 0.03 | 0.763 | F 76% |
| 77 | 13.24 to 13.39 | 0.69 | 0.03 | 0.695 | F 87% |
| 78 | 14.48 to 14.63 | 0.63 | 0.06 | 0.649 | F 95% |
| 79 | 14.60 to 14.79 | 0.37 | 0.06 | 0.643 | F 94% |
| 80 | 14.94 to 15.13 | 0.49 | 0.02 | 0.631 | F 94% |
| 81 | 15.31 to 15.53 | 0.52 | 0.02 | 0.617 | F 91% |
| 82 | 15.51 to 15.79 | 0.50 | 0.03 | 0.609 | F 87% |
| 83 | 15.97 to 16.16 | 0.73 | 0.02 | 0.592 | F 80% |
| 84 | 16.46 to 16.99 | 0.72 | 0.04 | 0.573 | F 77% |
| 85 | 16.99 to 17.36 | 0.43 | 0.04 | 0.554 | F 78% |
| 86 | 17.51 to 18.10 | 0.46 | 0.06 | 0.528 | F 67% |
| 87 | 17.75 to 18.20 | 0.47 | 0.04 | 0.521 | F 70% |
| 88 | 17.96 to 18.54 | 0.44 | 0.05 | 0.512 | F 70% |
| 89 | 18.25 to 18.69 | 0.43 | 0.05 | 0.506 | F 69% |
| 90 | 18.45 to 18.92 | 0.40 | 0.04 | 0.497 | F 69% |
| 91 | 18.77 to 19.33 | 0.38 | 0.03 | 0.487 | F 70% |
| 92 | 19.12 to 19.76 | 0.34 | 0.03 | 0.471 | F 74% |
| 93 | 19.54 to 20.02 | 0.27 | 0.03 | 0.460 | F 78% |
| 94 | 19.95 to 20.18 | 0.22 | 0.05 | 0.452 | F 82% |
| 95 | 20.04 to 20.45 | 0.24 | 0.05 | 0.447 | F 82% |
| 96 | 20.22 to 20.56 | 0.25 | 0.04 | 0.440 | F 81% |
| 97 | 20.39 to 20.73 | 0.31 | 0.06 | 0.434 | F 85% |
| 98 | 20.65 to 21.08 | 0.28 | 0.07 | 0.426 | F 74% |
| 99 | 21.07 to 21.57 | 0.19 | 0.05 | 0.413 | F 71% |
| 100 | 21.37 to 22.41 | 0.22 | 0.04 | 0.398 | F 68% |
| 101 | 21.89 to 23.00 | 0.20 | 0.03 | 0.378 | F 61% |
| 102 | 23.31 to 24.10 | 0.06 | 0.04 | 0.341 | F 59% |

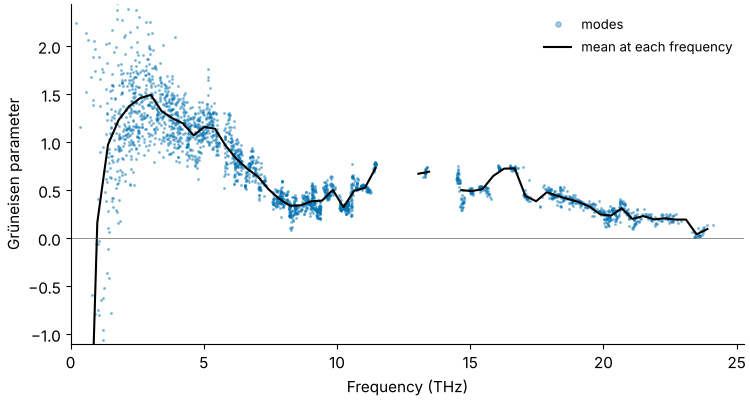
The volume Grüneisen parameters of 2,500 modes of S8 picked at random from the mesh, of which 37 lie outside the plot. A positive one softens as the crystal swells. Modes with a negative one hold 2.1% of the heat capacity at 300 K.

#### Expansion to first order

Warming at a fixed cell builds up a thermal pressure, positive in compression, whose slope with temperature is Σ c·γᵢ/V over the modes, where c is a mode's heat capacity. Letting the cell yield turns that into α = S·Σ c·γ/V. At 300 K, Cv = 2.4354 k per atom and V = 14.066 Å³ per atom, so Cv/V = 2.3905 MPa/K.

| Direction | γ, weighted by heat capacity | Thermal pressure's slope (MPa/K) | α (10⁻⁶/K) |
| --- | --- | --- | --- |
| xx | 0.768 | 1.837 | 14.43 |
| yy | 0.930 | 2.224 | 29.24 |
| zz | 0.574 | 1.373 | −0.74 |
| yz | 0.014 | 0.033 | −7.76 |
| xz | 0.279 | 0.666 | 53.76 |
| xy | −0.216 | −0.515 | −23.39 |

The first three add up to a volume coefficient of 42.9×10⁻⁶/K, and the shears are engineering strains. The tensor's principal values are −21.4, 20.3, 44.1×10⁻⁶/K. Zero-point motion alone swells the static cell by 0.91% in volume. The heat capacity at constant pressure adds T·V·α·C·α, which is 0.0422 k per atom at 300 K.

| T (K) | γ = αBV/Cv | α along a (10⁻⁶/K) | along b | along c | α volume | Volume over the static one (%) | Cp (J/(K mol of atoms)) |
| --- | --- | --- | --- | --- | --- | --- | --- |
| 30 | 0.063 | 0.58 | 12.41 | −12.41 | 0.62 | 0.905 | 2.399 |
| 40 | 0.319 | 1.14 | 16.30 | −12.13 | 4.83 | 0.907 | 3.700 |
| 50 | 0.447 | 2.10 | 19.18 | −11.22 | 9.11 | 0.914 | 4.984 |
| 75 | 0.559 | 5.04 | 23.67 | −8.69 | 18.20 | 0.949 | 7.967 |
| 100 | 0.576 | 7.50 | 26.38 | −6.76 | 24.73 | 1.003 | 10.524 |
| 125 | 0.571 | 9.28 | 28.32 | −5.41 | 29.41 | 1.071 | 12.654 |
| 150 | 0.560 | 10.58 | 29.79 | −4.42 | 32.89 | 1.149 | 14.431 |
| 200 | 0.541 | 12.36 | 31.77 | −3.05 | 37.71 | 1.327 | 17.188 |
| 250 | 0.527 | 13.54 | 32.97 | −2.15 | 40.82 | 1.523 | 19.166 |
| 300 | 0.517 | 14.36 | 33.71 | −1.51 | 42.93 | 1.733 | 20.600 |
| 350 | 0.510 | 14.96 | 34.19 | −1.06 | 44.40 | 1.952 | 21.657 |
| 400 | 0.505 | 15.40 | 34.52 | −0.72 | 45.46 | 2.177 | 22.453 |
| 450 | 0.501 | 15.72 | 34.74 | −0.47 | 46.24 | 2.406 | 23.067 |
| 500 | 0.498 | 15.98 | 34.91 | −0.28 | 46.83 | 2.639 | 23.553 |
| 600 | 0.495 | 16.33 | 35.13 | −0.02 | 47.64 | 3.111 | 24.271 |
| 700 | 0.492 | 16.55 | 35.26 | 0.15 | 48.16 | 3.591 | 24.782 |

Under 30 K the mesh is too coarse for the few modes that count. By 800 K the strain from warming has passed 1.7% in the mean or 3% in one direction, and a theory of first order gives no value.

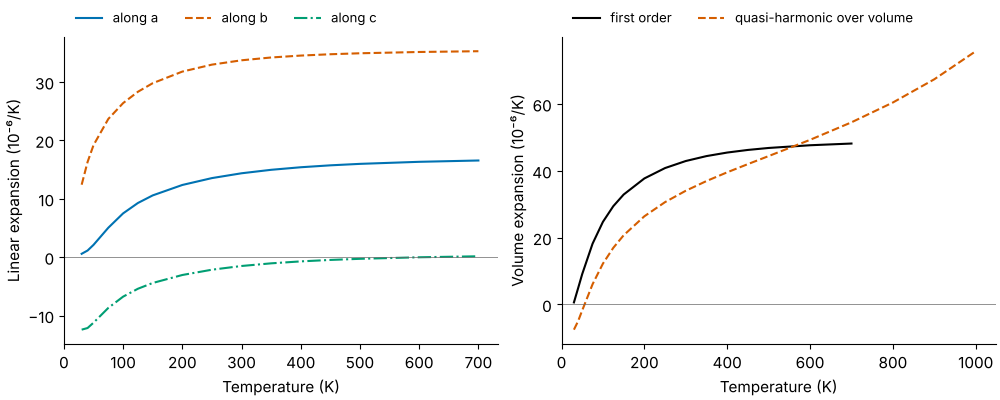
The coefficients of thermal expansion of S8, along the conventional cell's axes to first order (left) and of its volume (right). The first-order curves end before the strain from warming passes 1.7% in the mean or 3% in one direction. The quasi-harmonic curve ends where its least free energy leaves the volumes in the fit, or at 1,000 K.

#### The quasi-harmonic approximation over volume

At each of these volumes the cell's shape and the atoms were relaxed in the static potential, and the phonons were calculated again. Energies are in meV per atom, the static one being measured from the static minimum.

| Change (%) | Volume (Å³/atom) | Static energy | Static pressure (GPa) | Lowest mode (THz) | Mean (THz) | Phonons' free energy at 0 K | 300 K | 600 K | 900 K | In the fit |
| --- | --- | --- | --- | --- | --- | --- | --- | --- | --- | --- |
| −3.5 | 13.574 | −0.46 | 0.346 | 0.54i | 9.153 | 56.78 | 18.14 | −85.28 | −226.30 | no |
| −2.0 | 13.785 | 0.50 | 0.553 | 0.19i | 9.148 | 56.75 | 17.50 | −86.68 | −228.49 | no |
| −1.0 | 13.925 | 0.13 | 0.289 | 0.08i | 9.115 | 56.54 | 17.10 | −87.39 | −229.52 | no |
| 0.0 | 14.066 | 0.00 | 0.001 | 0.09 | 9.079 | 56.32 | 16.69 | −88.13 | −230.62 | yes |
| 1.0 | 14.207 | 0.13 | −0.286 | 0.13 | 9.043 | 56.10 | 16.30 | −88.83 | −231.64 | yes |
| 2.0 | 14.347 | 0.51 | −0.575 | 0.14 | 9.007 | 55.88 | 15.92 | −89.50 | −232.61 | yes |
| 3.5 | 14.558 | 1.54 | −1.006 | 0.15 | 8.953 | 55.54 | 15.36 | −90.48 | −234.05 | yes |
| 5.0 | 14.769 | 3.15 | −1.429 | 0.16 | 8.899 | 55.20 | 14.74 | −91.58 | −235.65 | yes |
| 7.0 | 15.051 | 6.14 | −1.962 | 0.16 | 8.826 | 54.75 | 13.83 | −93.22 | −238.07 | yes |
| 9.5 | 15.402 | 11.11 | −2.550 | 0.17 | 8.738 | 54.21 | 12.50 | −95.69 | −241.71 | yes |

Modes that are imaginary or under 0.1 THz are left out of the sums, and take their entropy with them. So the fit uses the longest run of volumes round the static one in which a real lowest mode keeps a third of its frequency, the share that is left out changes by under 0.05%, the cell relaxed, and the results lie on smooth curves.

The static energy is fitted by a third-order Birch–Murnaghan curve, which gives the calculated pressures within 0.03 GPa, and the phonons' free energy by a parabola, which misses it at 300 K by at most 0.034 meV per atom. Their sum F is least at the equilibrium volume. There B = V·∂²F/∂V², α = (∂s/∂V)/B with s the entropy, and Cp = Cv + T·V·B·α².

| T (K) | Volume (Å³/atom) | B (GPa) | α volume (10⁻⁶/K) | The same to first order | Cp (J/(K mol of atoms)) |
| --- | --- | --- | --- | --- | --- |
| 0 | 14.1943 | 30.4 | 0.0 | 0.0 | 0.000 |
| 50 | 14.1910 | 30.1 | −1.8 | 9.1 | 5.006 |
| 75 | 14.1916 | 29.9 | 6.1 | 18.2 | 7.977 |
| 100 | 14.1950 | 29.6 | 12.2 | 24.7 | 10.511 |
| 125 | 14.2000 | 29.4 | 17.0 | 29.4 | 12.614 |
| 150 | 14.2070 | 29.1 | 20.7 | 32.9 | 14.363 |
| 200 | 14.2237 | 28.6 | 26.4 | 37.7 | 17.063 |
| 250 | 14.2441 | 28.0 | 30.6 | 40.8 | 18.986 |
| 300 | 14.2671 | 27.5 | 34.0 | 42.9 | 20.368 |
| 350 | 14.2925 | 27.0 | 36.9 | 44.4 | 21.375 |
| 400 | 14.3199 | 26.4 | 39.6 | 45.5 | 22.125 |
| 450 | 14.3490 | 25.9 | 42.0 | 46.2 | 22.697 |
| 500 | 14.3800 | 25.3 | 44.4 | 46.8 | 23.145 |
| 600 | 14.4475 | 24.2 | 49.3 | 47.6 | 23.803 |
| 700 | 14.5227 | 23.0 | 54.5 | 48.2 | 24.278 |
| 800 | 14.6062 | 21.8 | 60.4 | none | 24.664 |
| 900 | 14.6997 | 20.5 | 67.4 | none | 25.018 |
| 1000 | 14.8053 | 19.2 | 75.8 | none | 25.383 |

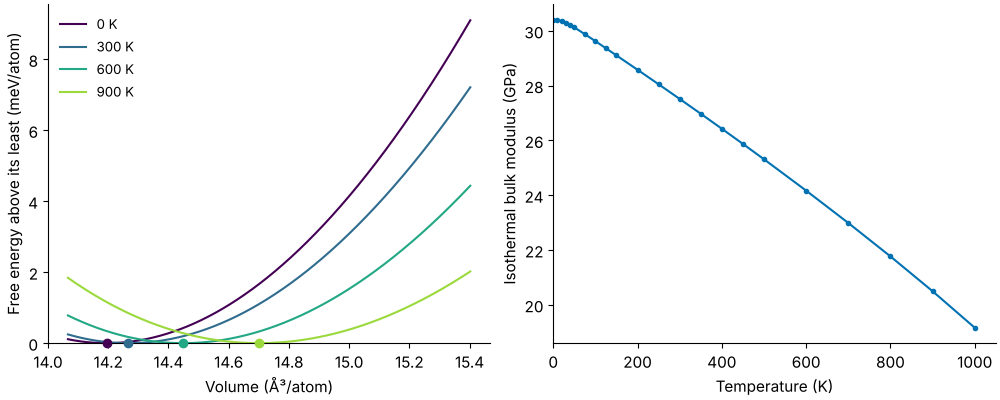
The fitted quasi-harmonic free energy of S8 against volume, each curve measured from its own lowest value, with a dot on each minimum that lies inside the range (left). The bulk modulus is the curvature at the minimum (right).

#### Error bars

The first-order calculation was repeated with a supercell of 1190 atoms, a mesh of 8×6×4 and strains of ±1.0%. Its lowest mode is 0.24 THz. At 300 K the two runs give the following.

| Run | α along a (10⁻⁶/K) | along b | along c | α volume | γ = αBV/Cv | Static B (GPa) | Cp (J/(K mol of atoms)) | Entropy (J/(K mol of atoms)) |
| --- | --- | --- | --- | --- | --- | --- | --- | --- |
| Main | 14.36 | 33.71 | −1.51 | 42.93 | 0.52 | 28.77 | 20.60 | 25.36 |
| Repeated | −13.12 | 47.34 | 1.69 | 32.36 | 0.39 | 28.84 | 20.60 | 25.36 |

The fit over volume was repeated without an outer volume.

| Fit | B (GPa) | α volume (10⁻⁶/K) |
| --- | --- | --- |
| All volumes | 27.51 | 34.03 |
| Without the largest | 27.68 | 35.87 |

| Value | Source | Arithmetic | Change |
| --- | --- | --- | --- |
| Volume expansion, first order (10⁻⁶/K) | supercell, mesh and strain | 32.36 − 42.93 | −10.57 |
| Volume expansion, first order (10⁻⁶/K) | the two theories | 34.03 − 42.93 | −8.90 |
| Volume expansion, quasi-harmonic over volume (10⁻⁶/K) | the two theories | 42.93 − 34.03 | 8.90 |
| Volume expansion, quasi-harmonic over volume (10⁻⁶/K) | the fit's range | 35.87 − 34.03 | 1.84 |
| Grüneisen parameter, αBV/Cv | supercell, mesh and strain | 0.39 − 0.52 | −0.13 |
| Grüneisen parameter, αBV/Cv | the two theories | −8.90 × 0.0120, which is BV/Cv in 10⁶ K | −0.11 |
| Cp (J/(K mol of atoms)) | supercell, mesh and strain | 20.60 − 20.60 | 0.00 |
| Cp (J/(K mol of atoms)) | the expansion's bar | 2 × 13.82/85.76 × 0.35, which is Cp − Cv; 85.76 is the sum of the principal expansions without their signs | 0.11 |
| Vibrational entropy (J/(K mol of atoms)) | supercell, mesh and strain | 25.36 − 25.36 | 0.00 |
| Static bulk modulus (GPa) | supercell, mesh and strain | 28.84 − 28.77 | 0.07 |
| Bulk modulus, quasi-harmonic over volume (GPa) | the fit's range | 27.68 − 27.51 | 0.17 |

A value's bar is the root of the sum of the squares of its changes, and at least one in the last place that is printed.

### The polymorph's values

| At 300 K | Value | Error bar | The bar covers |
| --- | --- | --- | --- |
| Volume expansion, first order (10⁻⁶/K) | 42.9 | ±13.8 | supercell, mesh and strain; the two theories |
| Volume expansion, quasi-harmonic over volume (10⁻⁶/K) | 34.0 | ±9.1 | the two theories; the fit's range |
| Grüneisen parameter, αBV/Cv | 0.52 | ±0.17 | supercell, mesh and strain; the two theories |
| Cp (J/(K mol of atoms)) | 20.60 | ±0.11 | supercell, mesh and strain; the expansion's bar |
| Vibrational entropy (J/(K mol of atoms)) | 25.36 | ±0.01 | supercell, mesh and strain |
| Static bulk modulus (GPa) | 28.8 | ±0.1 | supercell, mesh and strain |
| Bulk modulus, quasi-harmonic over volume (GPa) | 27.5 | ±0.2 | the fit's range |
| Cp (J/(g K)) | 0.692 | ±0.004 | supercell, mesh and strain; the expansion's bar |
| Debye temperature of the hot limit, from the mean square frequency (K) | 682 | not calculated | nothing |

The linear expansion of S8 at 300 K, to first order and in 10⁻⁶/K, is:

| Run | Along a | Along b | Along c | Least principal value | Middle | Greatest |
| --- | --- | --- | --- | --- | --- | --- |
| Main | 14.4 | 33.7 | −1.5 | −21.4 | 20.3 | 44.1 |
| Repeated with other settings | −13.1 | 47.3 | 1.7 | −39.8 | 19.9 | 52.3 |

As a test, six supercells were drawn from the harmonic phonons' own distribution of displacements, with zero-point motion. This is the rms force that the harmonic constants miss in them, as a share of the whole, at the first of 100, 300 and 600 K where it passes 40%. The test's supercell is smaller than the phonons', and has harmonic constants of its own. A large share need not shift an element's mean frequency much.

| T (K) | All atoms of S8 | F | V | Sr |
| --- | --- | --- | --- | --- |
| 300 | 43% | 47% | 33% | 58% |

No bar covers anharmonicity beyond the quasi-harmonic level or the functional's error. Even at 100 K the two routes give 24.7 and 12.2 × 10⁻⁶/K for S8, so their difference may be partly numerical. The potential has no spins, so magnetic order, its heat capacity and its coupling to the lattice are left out. In S8 43% of the rms force at 300 K isn't harmonic, so its values at that temperature and above are rough. No separate long-range electric term is added to the phonons, so the splitting of longitudinal from transverse optical modes is missing at Γ and rough near it. Values above room temperature assume that the phase survives.

The route over volume fits a parabola to the phonons' free energy and entropy. On the same volumes, other polynomials give:

| T (K) | Fit | Volume expansion (10⁻⁶/K) | Bulk modulus (GPa) |
| --- | --- | --- | --- |
| 300 | Parabola, as above | 34.0 | 27.5 |
| 300 | Cubic | 33.6 | 30.0 |
| 300 | Quartic | 32.3 | 30.9 |

So these quasi-harmonic values hang on the fit's order, which no bar covers. The higher orders also follow the noise more, so they don't replace the parabola's.

## Thermal conductivity of the lattice of polymorph S8

The phonons here are calculated in the learned interatomic potential that was used for the structure search.

Phonons carry heat in two ways. Each mode travels as a particle until it is scattered, which gives κ = Σ c·v·v·τ/V from its heat capacity c, group velocity v and lifetime τ. Where branches lie closer together than their widths, heat also passes between them like a wave. That second part, the coherence, comes from the terms of the Green–Kubo formula that join two different branches at one wave vector, each weighted by a Lorentzian of their difference in frequency with the sum of their widths. It is negligible in simple crystals, but its share grows with temperature, and it can dominate in large or soft cells. Both need the modes' widths, and so the cubic part of the energy.

### Polymorph S8

The structure (34 atoms in the primitive cell) is at rest in the potential, and its harmonic constants come from a supercell of 2890 atoms.

#### How anharmonic it is

Six supercells were drawn at each temperature from the harmonic phonons' own distribution of displacements, with zero-point motion and without modes under 0.3 THz. The measure is the rms of the force that the harmonic constants miss, over the rms of the whole force. The test's supercell is smaller than the phonons', and has harmonic constants of its own. Perturbation theory is taken here to be rough where that passes 0.4.

| T (K) | All atoms | F | V | Sr |
| --- | --- | --- | --- | --- |
| 100 | 0.231 | 0.244 | 0.211 | 0.307 |
| 300 | 0.432 | 0.472 | 0.330 | 0.583 |
| 600 | 0.564 | 0.610 | 0.427 | 0.679 |

#### Third-order force constants

Each atom of the primitive cell was moved by ±0.03 Å along each axis, together with each atom within 5.12 Å of it, in a supercell of 170 atoms. That took 48,672 supercells. From the force F on a third atom, Φ = −[F(+,+) − F(+,−) − F(−,+) + F(−,−)]/(4h²), where h is the step. The constants were kept for the 25,792 ordered sets of three atoms, the first in the primitive cell, that all lie within that range of one another. They should not depend on the order of the three, and averaging over the orders changed them by 0.38%. They should also sum to zero over any one atom, since moving the whole crystal costs nothing. The cut-off breaks that rule slightly, and restoring it changed them by 1.24%.

#### Widths

A mode decays into two others, or merges with one, at a rate given by the golden rule, and its width is that rate over 2π. The sum runs over a mesh of 160 wave vectors, of which 82 are distinct, with tetrahedra for the conservation of energy. Natural isotopes add a width that doesn't depend on temperature. Widths here are full widths in THz, and a lifetime is τ = 1/(2π × width). These are the optical modes at Γ. The rule fails for a mode that is wider than its frequency, and overstates the isotopes' width in a flat branch. No separate long-range electric term is added to the phonons, so the splitting of longitudinal from transverse optical modes is missing at Γ and rough near it.

| Mode | THz | Width at 100 K | 300 K | 600 K | From isotopes | Lifetime at 300 K (ps) |
| --- | --- | --- | --- | --- | --- | --- |
| 4 | 1.13 | 0.2908 | 0.8982 | overdamped | 0.0000 | 0.177 |
| 5 | 1.20 | 0.3499 | 1.0950 | overdamped | 0.0000 | 0.145 |
| 6 | 1.68 | 0.1331 | 0.4231 | 0.8521 | 0.0000 | 0.376 |
| 7 | 1.73 | 0.1599 | 0.5095 | 1.0273 | 0.0000 | 0.312 |
| 8 | 1.93 | 0.1883 | 0.5848 | 1.1751 | 0.0000 | 0.272 |
| 9 | 1.99 | 0.1292 | 0.4123 | 0.8313 | 0.0000 | 0.386 |
| 10 | 2.04 | 0.2044 | 0.6398 | 1.2866 | 0.0000 | 0.249 |
| 11 | 2.28 | 0.1892 | 0.5896 | 1.1859 | 0.0000 | 0.270 |
| 12 | 2.36 | 0.1265 | 0.3936 | 0.7916 | 0.0000 | 0.404 |
| 13 | 2.45 | 0.1491 | 0.4677 | 0.9416 | 0.0000 | 0.340 |
| 14 | 2.49 | 0.1486 | 0.4652 | 0.9368 | 0.0000 | 0.342 |
| 15 | 2.66 | 0.0916 | 0.3018 | 0.6110 | 0.0001 | 0.527 |
| 16 | 2.89 | 0.1219 | 0.3893 | 0.7858 | 0.0000 | 0.409 |
| 17 | 3.01 | 0.1715 | 0.5393 | 1.0870 | 0.0001 | 0.295 |
| 18 | 3.12 | 0.2293 | 0.7061 | 1.4185 | 0.0000 | 0.225 |
| 19 | 3.18 | 0.2431 | 0.7495 | 1.5061 | 0.0001 | 0.212 |
| 20 | 3.44 | 0.1736 | 0.5531 | 1.1172 | 0.0001 | 0.288 |
| 21 | 3.52 | 0.1296 | 0.4198 | 0.8506 | 0.0002 | 0.379 |
| 22 | 3.62 | 0.0972 | 0.3155 | 0.6393 | 0.0001 | 0.504 |
| 23 | 3.77 | 0.0951 | 0.3114 | 0.6317 | 0.0002 | 0.511 |
| 24 | 3.83 | 0.1695 | 0.5267 | 1.0610 | 0.0000 | 0.302 |
| 25 | 3.88 | 0.1130 | 0.3696 | 0.7491 | 0.0003 | 0.430 |
| 26 | 3.95 | 0.1249 | 0.4052 | 0.8212 | 0.0000 | 0.393 |
| 27 | 4.02 | 0.1057 | 0.3450 | 0.7003 | 0.0001 | 0.461 |
| 28 | 4.22 | 0.1537 | 0.4949 | 1.0029 | 0.0000 | 0.322 |
| 29 | 4.25 | 0.1669 | 0.5337 | 1.0802 | 0.0003 | 0.298 |
| 30 | 4.49 | 0.1573 | 0.5022 | 1.0190 | 0.0003 | 0.317 |
| 31 | 4.61 | 0.1429 | 0.4531 | 0.9164 | 0.0003 | 0.351 |
| 32 | 4.67 | 0.0997 | 0.3234 | 0.6565 | 0.0002 | 0.492 |
| 33 | 4.95 | 0.1297 | 0.4191 | 0.8513 | 0.0000 | 0.380 |
| 34 | 4.98 | 0.1347 | 0.4329 | 0.8783 | 0.0001 | 0.368 |
| 35 | 5.10 | 0.1483 | 0.4875 | 0.9926 | 0.0001 | 0.326 |
| 36 | 5.16 | 0.1289 | 0.4109 | 0.8324 | 0.0000 | 0.387 |
| 37 | 5.29 | 0.1346 | 0.4353 | 0.8850 | 0.0002 | 0.365 |
| 38 | 5.51 | 0.1547 | 0.4938 | 1.0032 | 0.0001 | 0.322 |
| 39 | 5.68 | 0.1571 | 0.5085 | 1.0350 | 0.0000 | 0.313 |
| 40 | 5.89 | 0.1316 | 0.4230 | 0.8590 | 0.0000 | 0.376 |
| 41 | 6.02 | 0.1591 | 0.5108 | 1.0378 | 0.0000 | 0.312 |
| 42 | 6.10 | 0.1194 | 0.3843 | 0.7803 | 0.0001 | 0.414 |
| 43 | 6.27 | 0.1197 | 0.3799 | 0.7720 | 0.0000 | 0.419 |
| 44 | 6.41 | 0.1633 | 0.5073 | 1.0265 | 0.0000 | 0.314 |
| 45 | 6.60 | 0.1452 | 0.4457 | 0.9021 | 0.0000 | 0.357 |
| 46 | 6.78 | 0.1341 | 0.4168 | 0.8430 | 0.0001 | 0.382 |
| 47 | 6.94 | 0.1283 | 0.3939 | 0.7958 | 0.0000 | 0.404 |
| 48 | 7.21 | 0.1487 | 0.4363 | 0.8753 | 0.0000 | 0.365 |
| 49 | 7.23 | 0.1244 | 0.3686 | 0.7422 | 0.0000 | 0.432 |
| 50 | 7.60 | 0.1087 | 0.3201 | 0.6453 | 0.0000 | 0.497 |
| 51 | 7.83 | 0.1249 | 0.3675 | 0.7398 | 0.0000 | 0.433 |
| 52 | 7.89 | 0.1236 | 0.3611 | 0.7270 | 0.0000 | 0.441 |
| 53 | 7.93 | 0.1188 | 0.3301 | 0.6586 | 0.0000 | 0.482 |
| 54 | 8.10 | 0.1204 | 0.3533 | 0.7119 | 0.0000 | 0.450 |
| 55 | 8.21 | 0.1199 | 0.3367 | 0.6744 | 0.0001 | 0.473 |
| 56 | 8.39 | 0.1186 | 0.3392 | 0.6808 | 0.0000 | 0.469 |
| 57 | 8.42 | 0.1466 | 0.4169 | 0.8350 | 0.0000 | 0.382 |
| 58 | 8.80 | 0.1270 | 0.3596 | 0.7224 | 0.0000 | 0.443 |
| 59 | 8.86 | 0.1356 | 0.3770 | 0.7537 | 0.0000 | 0.422 |
| 60 | 9.03 | 0.1564 | 0.4142 | 0.8219 | 0.0000 | 0.384 |
| 61 | 9.12 | 0.1191 | 0.3224 | 0.6428 | 0.0000 | 0.494 |
| 62 | 9.18 | 0.1575 | 0.4199 | 0.8359 | 0.0000 | 0.379 |
| 63 | 9.25 | 0.1163 | 0.3151 | 0.6280 | 0.0000 | 0.505 |
| 64 | 9.38 | 0.1202 | 0.3305 | 0.6615 | 0.0000 | 0.482 |
| 65 | 9.54 | 0.1175 | 0.3177 | 0.6335 | 0.0000 | 0.501 |
| 66 | 9.55 | 0.1299 | 0.3637 | 0.7296 | 0.0000 | 0.438 |
| 67 | 9.80 | 0.1581 | 0.4423 | 0.8886 | 0.0000 | 0.360 |
| 68 | 10.06 | 0.1725 | 0.4623 | 0.9201 | 0.0000 | 0.344 |
| 69 | 10.25 | 0.1372 | 0.3788 | 0.7584 | 0.0000 | 0.420 |
| 70 | 10.34 | 0.1264 | 0.3570 | 0.7190 | 0.0000 | 0.446 |
| 71 | 10.50 | 0.1623 | 0.4374 | 0.8756 | 0.0000 | 0.364 |
| 72 | 10.54 | 0.1477 | 0.4111 | 0.8247 | 0.0000 | 0.387 |
| 73 | 10.76 | 0.1617 | 0.4405 | 0.8825 | 0.0000 | 0.361 |
| 74 | 10.82 | 0.1840 | 0.4795 | 0.9547 | 0.0000 | 0.332 |
| 75 | 11.10 | 0.2269 | 0.6245 | 1.2508 | 0.0000 | 0.255 |
| 76 | 11.40 | 0.2312 | 0.6019 | 1.1960 | 0.0001 | 0.264 |
| 77 | 13.23 | 0.2311 | 0.5639 | 1.1105 | 0.0000 | 0.282 |
| 78 | 14.53 | 0.2431 | 0.6273 | 1.2471 | 0.0000 | 0.254 |
| 79 | 14.59 | 0.1782 | 0.4266 | 0.8452 | 0.0000 | 0.373 |
| 80 | 14.94 | 0.2525 | 0.6198 | 1.2242 | 0.0000 | 0.257 |
| 81 | 15.31 | 0.1654 | 0.3961 | 0.7815 | 0.0000 | 0.402 |
| 82 | 15.67 | 0.1561 | 0.3995 | 0.7945 | 0.0000 | 0.398 |
| 83 | 15.97 | 0.2132 | 0.5852 | 1.1799 | 0.0000 | 0.272 |
| 84 | 16.77 | 0.1985 | 0.5187 | 1.0268 | 0.0000 | 0.307 |
| 85 | 17.03 | 0.2862 | 0.6280 | 1.2088 | 0.0000 | 0.253 |
| 86 | 17.48 | 0.1504 | 0.3455 | 0.6707 | 0.0000 | 0.461 |
| 87 | 17.77 | 0.1202 | 0.3268 | 0.6525 | 0.0000 | 0.487 |
| 88 | 17.96 | 0.0992 | 0.2906 | 0.5868 | 0.0000 | 0.548 |
| 89 | 18.24 | 0.1335 | 0.3293 | 0.6465 | 0.0000 | 0.483 |
| 90 | 18.45 | 0.1098 | 0.3070 | 0.6134 | 0.0000 | 0.518 |
| 91 | 18.85 | 0.1595 | 0.3760 | 0.7299 | 0.0000 | 0.423 |
| 92 | 19.11 | 0.1448 | 0.3522 | 0.6865 | 0.0000 | 0.452 |
| 93 | 19.65 | 0.2493 | 0.5691 | 1.0942 | 0.0000 | 0.280 |
| 94 | 20.08 | 0.1655 | 0.4283 | 0.8438 | 0.0000 | 0.372 |
| 95 | 20.20 | 0.1113 | 0.2387 | 0.4526 | 0.0000 | 0.667 |
| 96 | 20.27 | 0.1257 | 0.3184 | 0.6231 | 0.0000 | 0.500 |
| 97 | 20.45 | 0.1958 | 0.4361 | 0.8340 | 0.0000 | 0.365 |
| 98 | 20.79 | 0.1847 | 0.3582 | 0.6649 | 0.0000 | 0.444 |
| 99 | 21.15 | 0.2221 | 0.5372 | 1.0398 | 0.0001 | 0.296 |
| 100 | 21.50 | 0.1655 | 0.3890 | 0.7485 | 0.0000 | 0.409 |
| 101 | 23.03 | 0.2533 | 0.5073 | 0.9404 | 0.0000 | 0.314 |
| 102 | 23.29 | 0.1498 | 0.2771 | 0.5050 | 0.0000 | 0.574 |

Over the whole mesh at 300 K, with the branches numbered by frequency and the means weighted by heat capacity:

| Branch | Mean THz | Heat capacity (kJ/(m³ K)) | Mean speed (km/s) | Mean width (THz) | Particle conductivity (mW/(m K)) |
| --- | --- | --- | --- | --- | --- |
| 1 | 0.68 | 28.7 | 1.283 | 0.4979 | 13.4 |
| 2 | 0.95 | 28.6 | 1.022 | 0.3434 | 13.2 |
| 3 | 1.16 | 28.6 | 0.910 | 0.5076 | 8.9 |
| 4 | 1.34 | 28.8 | 0.778 | 0.5325 | 3.4 |
| 5 | 1.49 | 28.7 | 0.629 | 0.5112 | 1.8 |
| 6 | 1.65 | 28.7 | 0.552 | 0.4848 | 1.4 |
| 7 | 1.78 | 28.7 | 0.535 | 0.4404 | 1.3 |
| 8 | 1.90 | 28.6 | 0.472 | 0.4422 | 1.0 |
| 9 | 2.02 | 28.6 | 0.519 | 0.4358 | 1.2 |
| 10 | 2.13 | 28.6 | 0.449 | 0.4518 | 0.9 |
| 11 | 2.25 | 28.6 | 0.417 | 0.4310 | 0.8 |
| 12 | 2.34 | 28.5 | 0.449 | 0.4318 | 0.9 |
| 13 | 2.45 | 28.5 | 0.458 | 0.4121 | 1.0 |
| 14 | 2.55 | 28.5 | 0.476 | 0.4139 | 1.0 |
| 15 | 2.67 | 28.4 | 0.502 | 0.3839 | 1.2 |
| 16 | 2.80 | 28.4 | 0.465 | 0.4416 | 0.9 |
| 17 | 2.93 | 28.3 | 0.480 | 0.4476 | 1.0 |
| 18 | 3.03 | 28.3 | 0.430 | 0.4798 | 0.8 |
| 19 | 3.16 | 28.3 | 0.439 | 0.4749 | 0.8 |
| 20 | 3.29 | 28.2 | 0.480 | 0.4499 | 1.0 |
| 21 | 3.41 | 28.2 | 0.460 | 0.5006 | 0.8 |
| 22 | 3.54 | 28.1 | 0.412 | 0.4519 | 0.7 |
| 23 | 3.65 | 28.1 | 0.427 | 0.4473 | 0.8 |
| 24 | 3.77 | 28.0 | 0.428 | 0.4368 | 0.8 |
| 25 | 3.87 | 28.0 | 0.420 | 0.4337 | 0.7 |
| 26 | 3.99 | 27.9 | 0.417 | 0.4279 | 0.7 |
| 27 | 4.10 | 27.9 | 0.372 | 0.4264 | 0.6 |
| 28 | 4.26 | 27.8 | 0.329 | 0.4519 | 0.4 |
| 29 | 4.39 | 27.7 | 0.335 | 0.4462 | 0.4 |
| 30 | 4.50 | 27.7 | 0.309 | 0.4262 | 0.4 |
| 31 | 4.64 | 27.6 | 0.318 | 0.4171 | 0.4 |
| 32 | 4.76 | 27.5 | 0.330 | 0.4289 | 0.5 |
| 33 | 4.87 | 27.4 | 0.254 | 0.4543 | 0.3 |
| 34 | 4.98 | 27.4 | 0.271 | 0.4306 | 0.3 |
| 35 | 5.10 | 27.3 | 0.286 | 0.4212 | 0.3 |
| 36 | 5.22 | 27.3 | 0.258 | 0.4589 | 0.3 |
| 37 | 5.33 | 27.2 | 0.282 | 0.4455 | 0.3 |
| 38 | 5.49 | 27.1 | 0.279 | 0.4629 | 0.3 |
| 39 | 5.81 | 26.9 | 0.234 | 0.4423 | 0.2 |
| 40 | 5.95 | 26.8 | 0.247 | 0.5161 | 0.2 |
| 41 | 6.08 | 26.7 | 0.248 | 0.4862 | 0.2 |
| 42 | 6.17 | 26.6 | 0.252 | 0.4328 | 0.3 |
| 43 | 6.27 | 26.6 | 0.227 | 0.4125 | 0.2 |
| 44 | 6.41 | 26.5 | 0.258 | 0.4273 | 0.3 |
| 45 | 6.61 | 26.3 | 0.252 | 0.4049 | 0.3 |
| 46 | 6.75 | 26.2 | 0.280 | 0.4561 | 0.3 |
| 47 | 6.89 | 26.1 | 0.374 | 0.4318 | 0.5 |
| 48 | 7.10 | 26.0 | 0.276 | 0.3621 | 0.3 |
| 49 | 7.27 | 25.8 | 0.257 | 0.3439 | 0.3 |
| 50 | 7.62 | 25.5 | 0.188 | 0.3513 | 0.2 |
| 51 | 7.76 | 25.4 | 0.212 | 0.3536 | 0.2 |
| 52 | 7.89 | 25.3 | 0.172 | 0.3592 | 0.1 |
| 53 | 7.96 | 25.3 | 0.223 | 0.3621 | 0.2 |
| 54 | 8.11 | 25.1 | 0.179 | 0.3628 | 0.1 |
| 55 | 8.22 | 25.0 | 0.151 | 0.3343 | 0.1 |
| 56 | 8.34 | 24.9 | 0.262 | 0.3580 | 0.3 |
| 57 | 8.47 | 24.8 | 0.229 | 0.3477 | 0.3 |
| 58 | 8.74 | 24.6 | 0.221 | 0.3884 | 0.2 |
| 59 | 8.88 | 24.5 | 0.243 | 0.3476 | 0.3 |
| 60 | 9.00 | 24.4 | 0.203 | 0.3493 | 0.2 |
| 61 | 9.09 | 24.3 | 0.147 | 0.3642 | 0.1 |
| 62 | 9.15 | 24.2 | 0.188 | 0.3643 | 0.2 |
| 63 | 9.25 | 24.1 | 0.279 | 0.3403 | 0.4 |
| 64 | 9.36 | 24.0 | 0.168 | 0.3463 | 0.1 |
| 65 | 9.55 | 23.9 | 0.224 | 0.3863 | 0.2 |
| 66 | 9.66 | 23.8 | 0.251 | 0.3880 | 0.3 |
| 67 | 9.82 | 23.6 | 0.296 | 0.4198 | 0.3 |
| 68 | 10.12 | 23.3 | 0.137 | 0.4599 | 0.1 |
| 69 | 10.29 | 23.1 | 0.149 | 0.3841 | 0.1 |
| 70 | 10.40 | 23.0 | 0.137 | 0.3965 | 0.1 |
| 71 | 10.53 | 22.9 | 0.093 | 0.3925 | 0.0 |
| 72 | 10.58 | 22.9 | 0.165 | 0.4269 | 0.1 |
| 73 | 10.74 | 22.7 | 0.147 | 0.4452 | 0.1 |
| 74 | 10.94 | 22.5 | 0.194 | 0.5642 | 0.1 |
| 75 | 11.18 | 22.3 | 0.181 | 0.6574 | 0.1 |
| 76 | 11.41 | 22.0 | 0.112 | 0.5911 | 0.0 |
| 77 | 13.30 | 20.1 | 0.179 | 0.5649 | 0.1 |
| 78 | 14.55 | 18.7 | 0.184 | 0.5674 | 0.1 |
| 79 | 14.70 | 18.6 | 0.252 | 0.4799 | 0.2 |
| 80 | 15.03 | 18.2 | 0.249 | 0.6129 | 0.1 |
| 81 | 15.41 | 17.8 | 0.285 | 0.4026 | 0.2 |
| 82 | 15.62 | 17.6 | 0.310 | 0.4602 | 0.2 |
| 83 | 16.08 | 17.1 | 0.221 | 0.6201 | 0.1 |
| 84 | 16.61 | 16.5 | 0.431 | 0.5009 | 0.5 |
| 85 | 17.14 | 16.0 | 0.401 | 0.6759 | 0.2 |
| 86 | 17.85 | 15.2 | 0.668 | 0.2942 | 1.5 |
| 87 | 18.04 | 15.1 | 0.556 | 0.2904 | 1.1 |
| 88 | 18.29 | 14.8 | 0.663 | 0.3078 | 1.4 |
| 89 | 18.47 | 14.6 | 0.590 | 0.3162 | 1.1 |
| 90 | 18.72 | 14.4 | 0.670 | 0.3531 | 1.4 |
| 91 | 19.03 | 14.1 | 0.817 | 0.3579 | 2.0 |
| 92 | 19.47 | 13.6 | 0.820 | 0.4038 | 1.8 |
| 93 | 19.82 | 13.3 | 0.548 | 0.4067 | 0.7 |
| 94 | 20.05 | 13.1 | 0.332 | 0.3400 | 0.3 |
| 95 | 20.21 | 12.9 | 0.503 | 0.3462 | 0.7 |
| 96 | 20.41 | 12.7 | 0.446 | 0.3746 | 0.4 |
| 97 | 20.61 | 12.5 | 0.371 | 0.4445 | 0.3 |
| 98 | 20.86 | 12.3 | 0.731 | 0.4597 | 1.0 |
| 99 | 21.24 | 11.9 | 0.677 | 0.4464 | 0.9 |
| 100 | 21.72 | 11.5 | 1.130 | 0.5969 | 1.8 |
| 101 | 22.39 | 10.9 | 1.327 | 0.5123 | 2.4 |
| 102 | 23.64 | 9.8 | 1.029 | 0.2613 | 2.8 |

The heat capacity comes to 2.39 MJ/(m³ K), and the last column to 0.0960 W/(m K). The mean mode moves at 0.38 km/s and has a width of 0.43 THz, against a mean spacing between branches of 24.10/102 = 0.24 THz. Weighted by the particle conductivity, the median speed is 1.09 km/s, the median lifetime 0.46 ps and the median mean free path 0.46 nm.

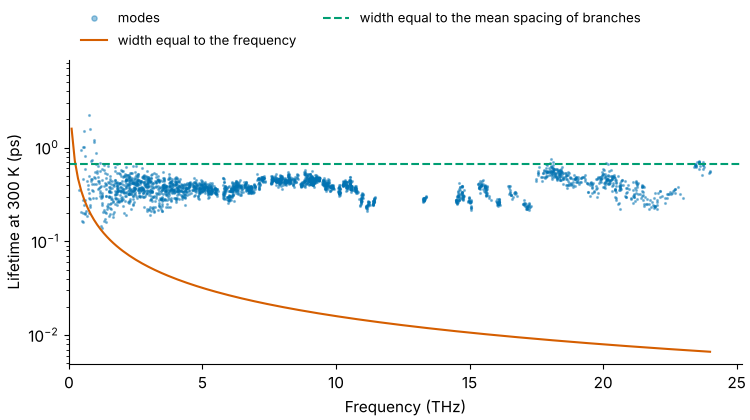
The lifetimes at 300 K of 2,500 modes of S8, picked at random from the mesh's distinct wave vectors. Modes below the dashed line overlap their neighbours, as do some above it where branches crowd. Below the solid line a mode would hardly oscillate, and 12 of those drawn lie there.

#### The conductivity

Conductivities are in W/(m K). x, y and z are the Cartesian axes in which the conventional cell's unit vectors are a = (1.000, 0.001, −0.001), b = (−0.232, 0.973, 0.001), c = (−0.113, −0.327, 0.938).

| T (K) | xx | yy | zz | yz | xz | xy | Mean as particles | Mean between branches | Mean in total | Width ÷ frequency, capped at 100%, mean by heat capacity |
| --- | --- | --- | --- | --- | --- | --- | --- | --- | --- | --- |
| 50 | 0.415 | 0.623 | 0.426 | 0.053 | 0.013 | 0.051 | 0.369 | 0.119 | 0.488 | 3.3% |
| 100 | 0.403 | 0.548 | 0.444 | 0.030 | 0.005 | 0.020 | 0.203 | 0.262 | 0.465 | 5.0% |
| 150 | 0.441 | 0.570 | 0.490 | 0.024 | 0.004 | 0.005 | 0.147 | 0.353 | 0.500 | 6.5% |
| 200 | 0.484 | 0.608 | 0.536 | 0.020 | 0.004 | −0.006 | 0.121 | 0.421 | 0.543 | 7.8% |
| 300 | 0.558 | 0.676 | 0.613 | 0.013 | 0.003 | −0.021 | 0.096 | 0.520 | 0.616 | 10.5% |
| 400 | 0.611 | 0.723 | 0.664 | 0.009 | 0.001 | −0.027 | 0.080 | 0.586 | 0.666 | 13.2% |
| 500 | 0.650 | 0.755 | 0.700 | 0.005 | −0.002 | −0.030 | 0.068 | 0.634 | 0.702 | 15.9% |
| 600 | 0.682 | 0.780 | 0.727 | 0.003 | −0.005 | −0.031 | 0.059 | 0.671 | 0.730 | 18.5% |
| 750 | 0.720 | 0.808 | 0.759 | −0.001 | −0.009 | −0.031 | 0.049 | 0.714 | 0.762 | 22.3% |
| 900 | 0.753 | 0.830 | 0.784 | −0.004 | −0.012 | −0.030 | 0.041 | 0.748 | 0.789 | 26.0% |

At 300 K the principal values are 0.554, 0.611 and 0.682, and the terms between branches give 84% of the mean. From 300 to 600 K the mean goes as T to the power 0.24, where particles with a classical heat capacity would give −1. The value at 50 K hangs on few modes, and is the least sure.

With the heat capacity C, the mean conductivity gives the diffusivity κ/C, which sets how fast a change of temperature spreads, and the effusivity √(κC), which sets how much heat a surface takes up.

| T (K) | κ (W/(m K)) | C (MJ/(m³ K)) | Diffusivity (mm²/s) | Effusivity (W √s/(m² K)) |
| --- | --- | --- | --- | --- |
| 100 | 0.465 | 1.23 | 0.377 | 760 |
| 300 | 0.616 | 2.39 | 0.258 | 1210 |
| 600 | 0.730 | 2.77 | 0.263 | 1420 |

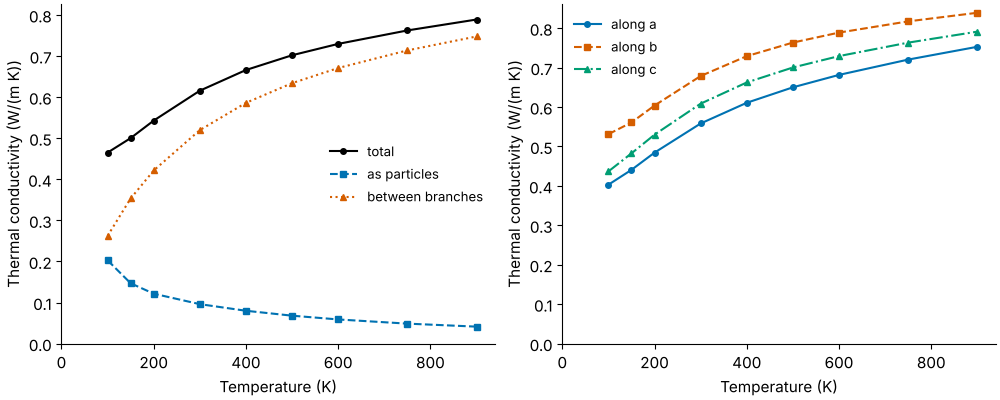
The lattice's thermal conductivity of S8, from the first run (on a mesh, with Lorentzian lines), as the mean over directions with its two parts (left), and in total along the conventional cell's axes (right).

#### Which phonons carry it

| Frequency (THz) | Particle conductivity at 300 K (mW/(m K)) |
| --- | --- |
| 0.00 to 1.20 | 35.1 |
| 1.20 to 2.41 | 13.1 |
| 2.41 to 3.61 | 9.4 |
| 3.61 to 4.81 | 5.7 |
| 4.81 to 6.02 | 2.2 |
| 6.02 to 7.22 | 2.4 |
| 7.22 to 8.43 | 1.6 |
| 8.43 to 9.63 | 1.9 |
| 9.63 to 10.83 | 0.9 |
| 10.83 to 12.04 | 0.2 |
| 12.04 to 13.24 | 0.0 |
| 13.24 to 14.44 | 0.1 |
| 14.44 to 15.65 | 0.7 |
| 15.65 to 16.85 | 0.6 |
| 16.85 to 18.05 | 2.6 |
| 18.05 to 19.26 | 6.4 |
| 19.26 to 20.46 | 3.8 |
| 20.46 to 21.67 | 2.7 |
| 21.67 to 22.87 | 3.6 |
| 22.87 to 24.07 | 2.9 |

| Mean free path up to (nm) | Share of the particle conductivity |
| --- | --- |
| 0.060 | 0.8% |
| 0.12 | 6.9% |
| 0.24 | 27.0% |
| 0.48 | 52.1% |
| 0.96 | 68.2% |
| 1.9 | 77.0% |
| 3.9 | 83.5% |
| 7.7 | 93.5% |

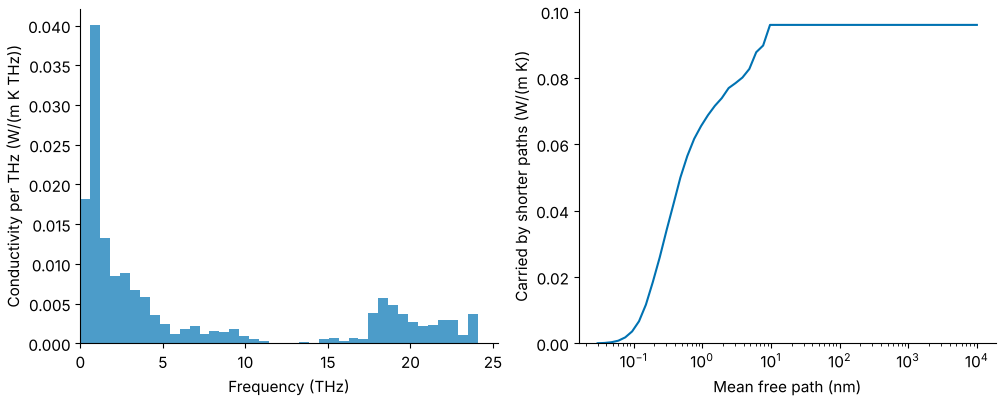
Which phonons of S8 carry the particle part of the conductivity at 300 K, by frequency (left) and accumulated over mean free path (right). Half of it comes from under 2.4 THz, and half from paths shorter than 0.46 nm.

Walls a distance L apart add a rate of about v/L to each mode. This is the mean conductivity with them, taking the terms between branches as unchanged, beside that of an isotopically pure crystal.

| T (K) | Large crystal | L = 10 nm | L = 30 nm | L = 100 nm | L = 1,000 nm | No isotopes |
| --- | --- | --- | --- | --- | --- | --- |
| 100 | 0.465 | 0.406 | 0.434 | 0.452 | 0.463 | 0.465 |
| 300 | 0.616 | 0.605 | 0.611 | 0.614 | 0.615 | 0.616 |
| 600 | 0.730 | 0.726 | 0.728 | 0.729 | 0.730 | 0.730 |

#### Convergence

At 300 K, as means over directions in W/(m K):

| Run | Wave vectors | Range of the constants (Å) | As particles | Between branches | Total |
| --- | --- | --- | --- | --- | --- |
| Main | 160 | 5.12 | 0.096 | 0.520 | 0.616 |
| Coarser mesh | 60 | 5.12 | 0.080 | 0.519 | 0.599 |
| Coarser mesh and shorter range | 60 | 4.20 | 0.087 | 0.513 | 0.601 |

The runs' differences give an error bar on the mean at 300 K. Where the finer mesh gives more, what a mesh misses is taken to go as its spacing.

| Source | Arithmetic | Change (W/(m K)) |
| --- | --- | --- |
| Mesh, carried on to an endless one | (0.616 − 0.599)/(∛(160/60) − 1) | 0.044 |
| Range of the constants | 0.601 − 0.599 | 0.002 |

The root of the sum of their squares is 0.044 W/(m K).

A finite mesh misses the longest sound waves, and relaxation times treat collisions that keep the crystal momentum as if they resisted the flow. Both tend to make the value too low, and leaving out four-phonon scattering and defects makes it too high.

### The polymorph's values

At 300 K the mean is 0.62 ± 0.04 W/(m K). That bar is the mean's alone, and covers the mesh and the range of the third-order constants, but those constants weren't tested against DFT for S8. It doesn't cover the harmonic supercell's size, four-phonon scattering, the shift of frequencies with temperature or defects, which may matter more.

At 300 K S8 conducts 0.558, 0.679 and 0.609 W/(m K) along its conventional axes a, b and c. Half of its particle part comes from mean free paths under 0.46 nm, and grains of 30 nm would bring the mean down to 0.611 W/(m K).

In S8 the modes' widths at 300 K average 11% of their frequencies, counting none as over 100%, and modes wider than their frequency hold 0.3% of the heat capacity. The theory takes the widths to be small, so the value is far rougher than its bar. The potential has no spins, so magnetic order, its heat capacity and its coupling to the lattice are left out. In S8 43% of the rms force at 300 K isn't harmonic, so its values at that temperature and above are rough. No separate long-range electric term is added to the phonons, so the splitting of longitudinal from transverse optical modes is missing at Γ and rough near it. The values are for a perfect crystal, and assume that the phase survives at each temperature.

The terms between branches here have Lorentzian lines, which overstate the pairs of modes that lie far apart in frequency. A rough test took the modes as damped oscillators instead, with 16 wave vectors, a small supercell and the widths found before. At 300 K it lowers the mean conductivity of S8 by 16%, or 19% in the worst direction. So the values with Lorentzians are probably too high by about that much, which their bars don't cover.

These values are the first run's, whose Lorentzian lines overstate the terms between branches. Those of the later run, with no mesh and with damped oscillators, replace them.

## Inelastic neutron scattering of polymorph S8

The phonons here are calculated in the learned interatomic potential that was used for the structure search.

A neutron that creates a phonon loses that phonon's energy, so the scattering at each momentum transfer Q maps the spectrum. For one mode of angular frequency ω and eigenvector e, the strength is |Σ b·exp(−Q·U·Q/2)·(Q·e)/√m|²·(n + 1)·ħ/(2ω). Σ runs over the primitive cell's N atoms, b is the natural element's coherent scattering length in pymatgen's table, U the atom's mean square displacement, m its mass and n the mode's occupation. The dynamical matrix is taken at Q with the atoms' positions in its phases, so e already holds the phase factor through which the atoms interfere. S(Q, E) is the sum of the strengths in an energy bin, averaged over the directions of Q, and divided by N and by the bin's width. Modes under 0.1 THz are left out.

### Polymorph S8

The phonons are the learned potential's, from a supercell of 2890 atoms. In each of 40 shells of Q, 0.25 1/Å thick, 100 vectors were drawn at random. The table gives S(Q, E) in thousandths of fm² per meV and atom, averaged over ranges of Q in 1/Å. Empty rows are skipped. Below the optical modes the scattering comes from few of the vectors, and is the least sure. Warming fills the low modes, but its thermal factor also weakens every one-phonon line, so the warm spectrum can lie under the cold one at high energies.

| Energy (meV) | 20 K, Q 0 to 2 | 20 K, Q 2 to 4 | 20 K, Q 4 to 6 | 20 K, Q 6 to 8 | 20 K, Q 8 to 10 | 300 K, Q 2 to 10 |
| --- | --- | --- | --- | --- | --- | --- |
| 0.0 to 2.6 | 0.8 | 23.0 | 94.3 | 106.6 | 176.2 | 300.1 |
| 2.6 to 5.2 | 2.2 | 68.8 | 147.4 | 253.8 | 332.1 | 392.1 |
| 5.2 to 7.8 | 2.4 | 62.9 | 141.3 | 227.5 | 319.1 | 261.2 |
| 7.8 to 10.4 | 2.7 | 63.1 | 151.8 | 237.3 | 324.1 | 208.5 |
| 10.4 to 13.0 | 2.4 | 41.8 | 98.2 | 157.0 | 219.1 | 116.6 |
| 13.0 to 15.5 | 2.2 | 33.9 | 76.2 | 126.4 | 173.0 | 81.7 |
| 15.5 to 18.1 | 2.2 | 26.9 | 67.9 | 108.9 | 153.7 | 63.2 |
| 18.1 to 20.7 | 2.5 | 27.9 | 66.4 | 109.8 | 148.3 | 55.1 |
| 20.7 to 23.3 | 2.1 | 18.4 | 45.7 | 75.1 | 104.4 | 35.7 |
| 23.3 to 25.9 | 2.0 | 18.6 | 44.2 | 78.6 | 105.3 | 32.9 |
| 25.9 to 28.5 | 2.2 | 16.0 | 38.4 | 65.6 | 87.7 | 26.3 |
| 28.5 to 31.1 | 1.6 | 8.8 | 22.5 | 36.5 | 52.5 | 13.5 |
| 31.1 to 33.7 | 3.0 | 13.6 | 36.4 | 62.5 | 85.7 | 22.3 |
| 33.7 to 36.3 | 2.4 | 9.5 | 24.8 | 43.3 | 59.9 | 14.9 |
| 36.3 to 38.9 | 4.7 | 15.7 | 40.9 | 71.5 | 101.3 | 23.5 |
| 38.9 to 41.5 | 1.8 | 6.7 | 17.4 | 31.3 | 41.9 | 10.6 |
| 41.5 to 44.1 | 3.0 | 9.9 | 27.7 | 50.9 | 66.7 | 15.1 |
| 44.1 to 46.6 | 1.2 | 5.6 | 13.8 | 24.4 | 35.4 | 8.9 |
| 46.6 to 49.2 | 0.4 | 1.8 | 4.6 | 8.0 | 11.4 | 2.9 |
| 54.4 to 57.0 | 0.2 | 1.9 | 4.8 | 8.3 | 12.0 | 3.4 |
| 59.6 to 62.2 | 0.5 | 4.8 | 12.2 | 20.7 | 30.5 | 7.7 |
| 62.2 to 64.8 | 0.4 | 3.9 | 9.7 | 16.5 | 24.0 | 6.3 |
| 64.8 to 67.4 | 0.2 | 1.6 | 4.3 | 7.7 | 10.4 | 2.7 |
| 67.4 to 70.0 | 0.1 | 1.3 | 3.2 | 5.6 | 7.7 | 2.0 |
| 70.0 to 72.6 | 0.2 | 1.4 | 3.3 | 6.0 | 8.5 | 2.2 |
| 72.6 to 75.1 | 0.3 | 2.5 | 5.8 | 9.9 | 13.7 | 3.4 |
| 75.1 to 77.7 | 0.3 | 2.9 | 7.3 | 12.7 | 17.9 | 4.3 |
| 77.7 to 80.3 | 0.2 | 1.5 | 4.0 | 7.0 | 10.5 | 2.4 |
| 80.3 to 82.9 | 0.6 | 2.4 | 6.3 | 10.8 | 15.6 | 3.7 |
| 82.9 to 85.5 | 1.1 | 3.5 | 9.3 | 18.7 | 25.8 | 5.9 |
| 85.5 to 88.1 | 0.4 | 1.7 | 4.3 | 7.9 | 11.3 | 2.5 |
| 88.1 to 90.7 | 0.2 | 0.9 | 2.3 | 4.2 | 6.0 | 1.4 |
| 90.7 to 93.3 | 0.1 | 0.7 | 1.8 | 3.2 | 4.5 | 1.0 |
| 93.3 to 95.9 | 0.0 | 0.2 | 0.5 | 0.8 | 1.1 | 0.3 |
| 95.9 to 98.5 | 0.1 | 0.6 | 1.4 | 2.2 | 3.3 | 0.7 |
| 98.5 to 101.1 | 0.0 | 0.2 | 0.5 | 0.6 | 0.8 | 0.2 |

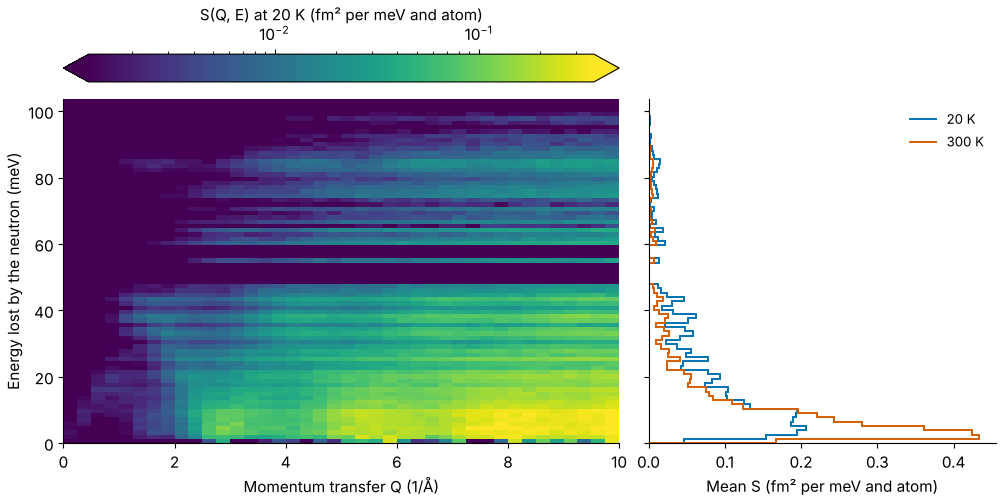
The coherent one-phonon scattering by a powder of S8 at 20 K (left, on a logarithmic scale), and its mean over Q from 2 to 10 1/Å at two temperatures (right). The speckle comes from sampling 100 vectors in each shell of Q.

These are the peaks of the mean spectrum at 20 K. A peak is a bin, 1.30 meV wide, that stands over three combined standard errors above the dip between it and any higher one. The search starts after the first bin that lies wholly above 0.1 THz, and at most the ten highest are listed.

| Energy (meV) | THz | S (fm² per meV and atom) | Standard error of S over ten batches of directions |
| --- | --- | --- | --- |
| 4.5 | 1.10 | 0.2060 | ±0.0045 |
| 20.1 | 4.86 | 0.0933 | ±0.0007 |
| 25.3 | 6.11 | 0.0785 | ±0.0013 |
| 27.9 | 6.74 | 0.0552 | ±0.0008 |
| 33.0 | 7.99 | 0.0580 | ±0.0005 |
| 38.2 | 9.24 | 0.0624 | ±0.0009 |
| 43.4 | 10.50 | 0.0468 | ±0.0008 |
| 60.2 | 14.57 | 0.0219 | ±0.0004 |
| 64.1 | 15.51 | 0.0192 | ±0.0002 |
| 84.9 | 20.52 | 0.0145 | ±0.0002 |

### Limits

As a test, six supercells were drawn from the harmonic phonons' own distribution of displacements, with zero-point motion. This is the rms force that the harmonic constants miss in them, as a share of the whole, at the first of 100, 300 and 600 K where it passes 40%. The test's supercell is smaller than the phonons', and has harmonic constants of its own. A large share need not shift an element's mean frequency much.

| T (K) | All atoms of S8 | F | V | Sr |
| --- | --- | --- | --- | --- |
| 300 | 43% | 47% | 33% | 58% |

The bars cover the sampling alone. Incoherent scattering, absorption, scattering by several phonons and the modes' widths are left out, as is which Q and E an instrument can reach. In S8 43% of the rms force at 300 K isn't harmonic, so its values at that temperature and above are rough. No separate long-range electric term is added to the phonons, so the splitting of longitudinal from transverse optical modes is missing at Γ and rough near it. The potential has no spins, and magnetic scattering is left out.

## Powder patterns and thermal motion of polymorph S8

DFT here is VASP in r²SCAN+rVV10.

The phonons here are calculated in the learned interatomic potential that was used for the structure search.

A powder pattern is how a laboratory would recognise the phase. The lines' places follow from the cell by Bragg's law, λ = 2d sin θ, and their strengths from the structure factor F = Σ f·exp(−2π² g·U·g)·exp(2πi g·r), summed over the atoms. Here g is the reciprocal vector of length 1/d, r an atom's place, U its tensor of mean square displacements, and f its scattering strength. For X-rays f starts at the atomic number and falls with sin θ/λ, and for neutrons it's a fixed length, which doesn't grow with the atomic number. Both come from standard tables for neutral, natural atoms. The wavelength is set to λ = 1.5406 Å (copper Kα₁) throughout.

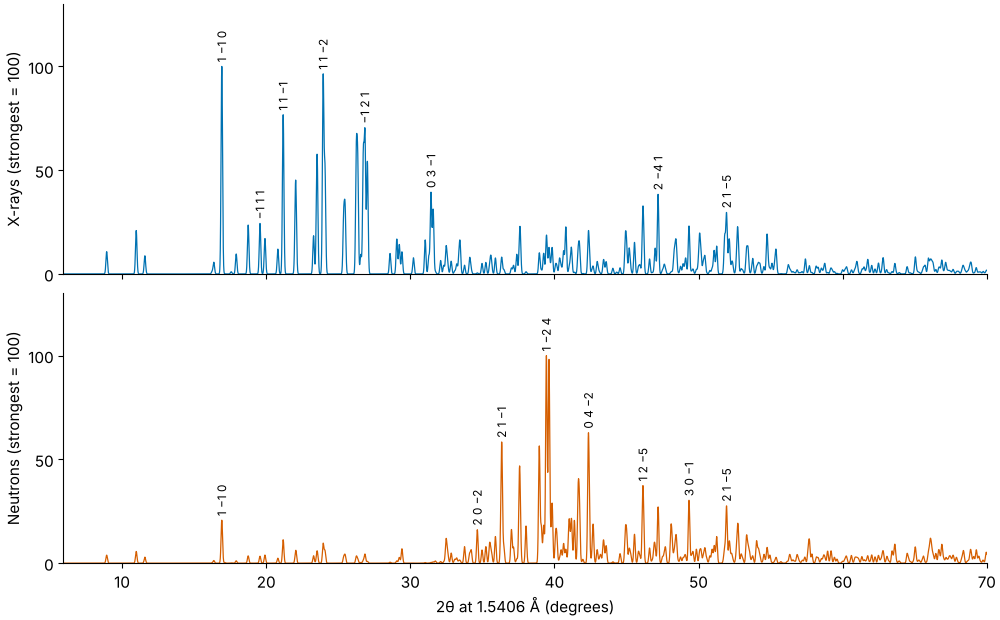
The calculated powder pattern of S8, for X-rays (top) and neutrons (bottom). Lines are given a full width of 0.12°, and some strong peaks are labelled, in the conventional cell of S8, by the reflection that adds the most at their top.

### Polymorph S8

DFT's static cell, in P1, has a = 5.660, b = 8.699 and c = 10.542 Å, with α = 107.3°, β = 96.2° and γ = 103.2°. The thermal strain comes from the learned potential's phonons in twelve strained cells. To first order it is the elastic compliance times Σ E·γ/V, where E is a mode's energy with its zero-point part, γ its Grüneisen tensor and V the volume. At 300 K that gives 0.62%, 1.13% and 0.10% along a, b and c. The cell then has a = 5.696, b = 8.798 and c = 10.554 Å, with α = 107.8°, β = 95.2° and γ = 103.6°, which is 1.7% larger in volume. The fractional coordinates are left as DFT's.

#### Thermal motion

An atom of mass m has U = Σ E·e·e*/(m·ω²), averaged over the mesh's wave vectors and summed over the branches, where E is a mode's energy with its zero-point part and e the atom's part of its eigenvector. These come from the learned potential's harmonic phonons, on a mesh of 10×8×6. A finite mesh misses a little of the longest waves' motion. At 300 K the distinct sites have the following, in Å², with B = 8π²U for the mean.

| Element and Wyckoff letter | x | y | z | Least U | Middle | Greatest | Mean U | B |
| --- | --- | --- | --- | --- | --- | --- | --- | --- |
| F a | 0.7325 | 0.6705 | 0.0375 | 0.0113 | 0.0192 | 0.0364 | 0.0223 | 1.76 |
| F a | 0.3376 | 0.5228 | 0.8493 | 0.0105 | 0.0207 | 0.0403 | 0.0238 | 1.88 |
| F a | 0.1963 | 0.6910 | 0.1515 | 0.0156 | 0.0318 | 0.0497 | 0.0324 | 2.56 |
| F a | 0.1737 | 0.9793 | 0.3224 | 0.0118 | 0.0320 | 0.0435 | 0.0291 | 2.30 |
| F a | 0.9473 | 0.9859 | 0.8006 | 0.0198 | 0.0275 | 0.0486 | 0.0320 | 2.53 |
| F a | 0.9840 | 0.2007 | 0.6820 | 0.0136 | 0.0194 | 0.0945 | 0.0425 | 3.35 |
| F a | 0.7545 | 0.3821 | 0.1362 | 0.0129 | 0.0261 | 0.0341 | 0.0243 | 1.92 |
| F a | 0.9714 | 0.8639 | 0.5534 | 0.0103 | 0.0346 | 0.0426 | 0.0292 | 2.31 |
| F a | 0.3589 | 0.9102 | 0.7364 | 0.0168 | 0.0217 | 0.0518 | 0.0301 | 2.38 |
| F a | 0.9679 | 0.2637 | 0.3301 | 0.0121 | 0.0248 | 0.0519 | 0.0296 | 2.34 |
| F a | 0.5314 | 0.8527 | 0.4410 | 0.0156 | 0.0442 | 0.0644 | 0.0414 | 3.27 |
| F a | 0.9928 | 0.6581 | 0.8013 | 0.0142 | 0.0286 | 0.0490 | 0.0306 | 2.42 |
| F a | 0.8078 | 0.7182 | 0.2830 | 0.0111 | 0.0231 | 0.0642 | 0.0328 | 2.59 |
| F a | 0.7692 | 0.9665 | 0.1834 | 0.0125 | 0.0281 | 0.0413 | 0.0273 | 2.16 |
| F a | 0.3615 | 0.2178 | 0.8625 | 0.0109 | 0.0249 | 0.0382 | 0.0247 | 1.95 |
| F a | 0.5067 | 0.1860 | 0.2402 | 0.0142 | 0.0252 | 0.0439 | 0.0278 | 2.19 |
| F a | 0.9348 | 0.4021 | 0.9010 | 0.0145 | 0.0328 | 0.0583 | 0.0352 | 2.78 |
| F a | 0.4063 | 0.5274 | 0.3265 | 0.0115 | 0.0237 | 0.0361 | 0.0237 | 1.87 |
| F a | 0.0932 | 0.8989 | 0.0401 | 0.0116 | 0.0235 | 0.0831 | 0.0394 | 3.11 |
| F a | 0.0801 | 0.2223 | 0.1005 | 0.0148 | 0.0216 | 0.0528 | 0.0297 | 2.35 |
| F a | 0.6847 | 0.3881 | 0.6598 | 0.0110 | 0.0248 | 0.0759 | 0.0372 | 2.94 |
| F a | 0.3411 | 0.1140 | 0.5930 | 0.0170 | 0.0215 | 0.0779 | 0.0388 | 3.06 |
| F a | 0.6198 | 0.0555 | 0.9987 | 0.0117 | 0.0282 | 0.0418 | 0.0272 | 2.15 |
| F a | 0.8196 | 0.5343 | 0.4382 | 0.0141 | 0.0242 | 0.0496 | 0.0293 | 2.32 |
| F a | 0.1383 | 0.4464 | 0.6071 | 0.0150 | 0.0272 | 0.0495 | 0.0306 | 2.41 |
| F a | 0.5599 | 0.6600 | 0.5907 | 0.0113 | 0.0319 | 0.0400 | 0.0277 | 2.19 |
| V a | 0.0003 | 0.4402 | 0.7516 | 0.0096 | 0.0133 | 0.0178 | 0.0136 | 1.07 |
| V a | 0.1813 | 0.0511 | 0.7117 | 0.0102 | 0.0133 | 0.0220 | 0.0152 | 1.20 |
| V a | 0.9942 | 0.8295 | 0.1713 | 0.0092 | 0.0112 | 0.0166 | 0.0123 | 0.97 |
| V a | 0.7845 | 0.1898 | 0.1624 | 0.0106 | 0.0118 | 0.0164 | 0.0129 | 1.02 |
| V a | 0.6811 | 0.7004 | 0.4426 | 0.0081 | 0.0112 | 0.0192 | 0.0128 | 1.01 |
| Sr a | 0.6285 | 0.7754 | 0.8407 | 0.0114 | 0.0154 | 0.0275 | 0.0181 | 1.43 |
| Sr a | 0.3914 | 0.3120 | 0.4506 | 0.0129 | 0.0182 | 0.0247 | 0.0186 | 1.47 |
| Sr a | 0.3711 | 0.4549 | 0.0693 | 0.0127 | 0.0147 | 0.0203 | 0.0159 | 1.25 |

| T (K) | Mean U of F | Mean U of V | Mean U of Sr |
| --- | --- | --- | --- |
| 0 | 0.0053 | 0.0019 | 0.0022 |
| 100 | 0.0117 | 0.0049 | 0.0062 |
| 200 | 0.0210 | 0.0091 | 0.0118 |
| 300 | 0.0307 | 0.0134 | 0.0175 |
| 400 | 0.0406 | 0.0177 | 0.0233 |
| 600 | 0.0604 | 0.0264 | 0.0348 |
| 900 | 0.0904 | 0.0394 | 0.0522 |

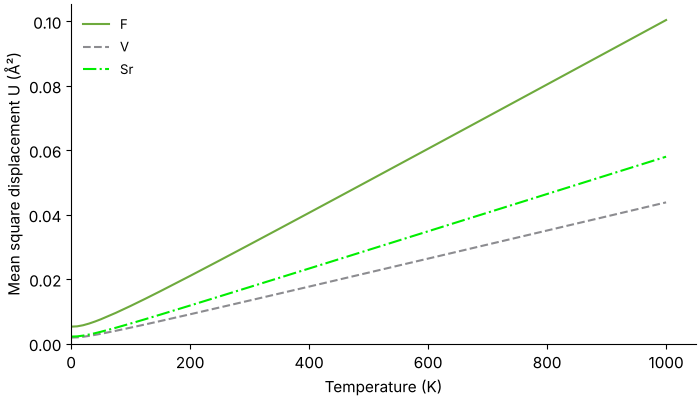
The harmonic mean square displacement along one direction in S8, averaged over directions and over each element's atoms. What remains at 0 K is zero-point motion.

#### The strongest X-ray line, worked through

For 1 −1 0, d = 5.2355 Å, so 2θ = 16.92° and sin θ/λ = 0.0955 per Å. Each element's sum is over its atoms in the calculated cell of 34, and holds their phases and thermal factors.

| Element | f (electrons) | Sum, real part | Imaginary part |
| --- | --- | --- | --- |
| F | 8.36 | 0.918 | 1.257 |
| V | 20.64 | 0.417 | 0.529 |
| Sr | 34.67 | 2.313 | −0.807 |

Adding f times each sum gives |F| = 96.7 electrons. The line's strength is |F|² times the number of equivalent reflections, 2, times the Lorentz and polarisation factor (1 + cos²2θ)/(sin²θ·cos θ) = 89.4. Neutrons have the same form without the factor 1 + cos²2θ.

#### Lines

From 2θ = 3.1° to 70°, 334 distinct reflections reach 1% of the strongest for X-rays or for neutrons. These are the 150 strongest. Reflections that overlap are listed apart.

| h k l | d (Å) | 2θ (°) | Equivalents | X-ray F (electrons) | X-ray strength (strongest = 100) | Neutron F (fm) | Neutron strength (strongest = 100) |
| --- | --- | --- | --- | --- | --- | --- | --- |
| 0 0 1 | 9.8915 | 8.93 | 2 | 16.6 | 10.7 | 4.9 | 4.0 |
| 0 1 0 | 8.0488 | 10.98 | 2 | 28.5 | 20.9 | 7.3 | 5.8 |
| 0 1 −1 | 7.6331 | 11.58 | 2 | 19.5 | 8.8 | 5.5 | 3.0 |
| 0 1 1 | 5.4113 | 16.37 | 2 | 22.1 | 5.6 | 5.1 | 1.3 |
| 1 −1 0 | 5.2355 | 16.92 | 2 | 96.7 | 100.0 | 21.3 | 21.2 |
| 0 0 2 | 4.9458 | 17.92 | 2 | 31.8 | 9.6 | 5.2 | 1.1 |
| 1 −1 1 | 4.7286 | 18.75 | 2 | 52.1 | 23.5 | 9.7 | 3.6 |
| −1 1 1 | 4.5322 | 19.57 | 2 | 55.4 | 24.3 | 9.9 | 3.4 |
| 1 0 1 | 4.4548 | 19.91 | 2 | 47.2 | 17.1 | 10.8 | 4.0 |
| 0 2 −1 | 4.2648 | 20.81 | 2 | 41.4 | 12.0 | 8.9 | 2.5 |
| 1 1 −1 | 4.1916 | 21.18 | 2 | 106.7 | 76.7 | 19.6 | 11.6 |
| 1 0 −2 | 4.0320 | 22.03 | 2 | 65.2 | 26.4 | 8.4 | 2.0 |
| 1 1 0 | 4.0258 | 22.06 | 2 | 29.4 | 5.4 | 8.3 | 1.9 |
| 0 2 0 | 4.0244 | 22.07 | 2 | 52.7 | 17.2 | 10.1 | 2.9 |
| 0 2 −2 | 3.8165 | 23.29 | 2 | 57.7 | 18.4 | 12.1 | 3.7 |
| 1 −2 1 | 3.7816 | 23.51 | 2 | 71.1 | 27.4 | 9.8 | 2.4 |
| 1 −2 0 | 3.7747 | 23.55 | 2 | 81.2 | 35.6 | 13.2 | 4.3 |
| 1 1 −2 | 3.7121 | 23.95 | 2 | 134.3 | 93.9 | 20.1 | 9.6 |
| 0 1 2 | 3.6935 | 24.08 | 2 | 85.6 | 37.7 | 14.6 | 5.0 |
| 1 −1 2 | 3.6909 | 24.09 | 2 | 48.1 | 11.9 | 6.6 | 1.0 |
| −1 1 2 | 3.5066 | 25.38 | 2 | 76.2 | 26.8 | 11.6 | 2.8 |
| 0 1 −3 | 3.4934 | 25.48 | 2 | 80.5 | 29.6 | 13.6 | 3.9 |
| 1 1 1 | 3.3917 | 26.25 | 2 | 113.9 | 55.7 | 12.7 | 3.2 |
| 1 0 2 | 3.3794 | 26.35 | 2 | 108.7 | 50.3 | 9.7 | 1.9 |
| 0 2 1 | 3.3529 | 26.56 | 2 | 47.1 | 9.3 | 4.3 | 0.4 |
| 1 −2 2 | 3.3312 | 26.74 | 2 | 116.2 | 55.8 | 8.2 | 1.3 |
| −1 2 1 | 3.3172 | 26.85 | 2 | 125.7 | 64.7 | 15.2 | 4.4 |
| 0 0 3 | 3.2972 | 27.02 | 2 | 115.5 | 53.9 | 6.8 | 0.9 |
| 0 2 −3 | 3.1194 | 28.59 | 2 | 52.5 | 9.9 | 5.3 | 0.5 |
| 1 0 −3 | 3.0700 | 29.06 | 2 | 69.7 | 16.8 | 8.2 | 1.1 |
| 1 2 −1 | 3.0522 | 29.24 | 2 | 64.4 | 14.2 | 13.2 | 2.8 |
| 1 1 −3 | 3.0336 | 29.42 | 2 | 56.3 | 10.7 | 21.0 | 7.1 |
| 1 2 −2 | 2.9552 | 30.22 | 2 | 49.4 | 7.8 | 1.5 | 0.0 |
| 1 2 0 | 2.8793 | 31.03 | 2 | 73.8 | 16.4 | 4.4 | 0.3 |
| 1 −1 3 | 2.8568 | 31.29 | 2 | 53.3 | 8.4 | 1.7 | 0.0 |
| 0 3 −1 | 2.8436 | 31.43 | 2 | 115.4 | 38.9 | 5.2 | 0.4 |
| 2 −1 0 | 2.8302 | 31.59 | 2 | 103.1 | 30.8 | 6.7 | 0.6 |
| 0 3 −2 | 2.7859 | 32.10 | 2 | 48.1 | 6.5 | 7.7 | 0.8 |
| 2 0 −1 | 2.7543 | 32.48 | 2 | 61.4 | 10.3 | 27.4 | 10.0 |
| 0 3 0 | 2.6829 | 33.37 | 2 | 53.0 | 7.2 | 9.2 | 1.1 |
| 2 −1 1 | 2.6765 | 33.45 | 2 | 74.0 | 14.0 | 9.3 | 1.1 |
| 1 2 −3 | 2.6528 | 33.76 | 2 | 41.0 | 4.2 | 25.6 | 8.2 |
| 2 −2 0 | 2.6177 | 34.23 | 2 | 27.0 | 1.8 | 22.7 | 6.2 |
| 2 0 −2 | 2.5867 | 34.65 | 2 | 14.5 | 0.5 | 37.4 | 16.5 |
| 2 −2 1 | 2.5633 | 34.98 | 2 | 46.8 | 5.1 | 23.6 | 6.5 |
| 0 3 −3 | 2.5444 | 35.25 | 2 | 42.7 | 4.2 | 23.7 | 6.4 |
| −2 1 2 | 2.5265 | 35.50 | 2 | 38.1 | 3.3 | 28.1 | 9.0 |
| 0 2 −4 | 2.5212 | 35.58 | 2 | 54.3 | 6.6 | 17.7 | 3.5 |
| −2 2 1 | 2.4991 | 35.90 | 2 | 59.3 | 7.7 | 34.5 | 13.1 |
| 0 0 4 | 2.4729 | 36.30 | 2 | 24.9 | 1.3 | 39.4 | 16.9 |
| −1 3 1 | 2.4698 | 36.35 | 2 | 55.4 | 6.5 | 27.0 | 7.9 |
| 2 1 −1 | 2.4695 | 36.35 | 2 | 17.3 | 0.6 | 61.3 | 40.7 |
| 1 1 −4 | 2.4603 | 36.49 | 2 | 31.3 | 2.1 | 26.7 | 7.7 |
| 1 −3 3 | 2.4265 | 37.02 | 2 | 37.2 | 2.8 | 39.7 | 16.5 |
| 1 0 −4 | 2.4173 | 37.16 | 2 | 45.1 | 4.1 | 27.1 | 7.6 |
| 2 1 −2 | 2.4034 | 37.39 | 2 | 68.7 | 9.5 | 14.3 | 2.1 |
| 0 3 1 | 2.3930 | 37.56 | 2 | 24.1 | 1.2 | 28.2 | 8.1 |
| 2 −1 2 | 2.3919 | 37.57 | 2 | 69.5 | 9.6 | 54.5 | 30.3 |
| 2 1 0 | 2.3886 | 37.63 | 2 | 89.5 | 15.8 | 40.5 | 16.7 |
| 2 −2 2 | 2.3643 | 38.03 | 2 | 23.5 | 1.1 | 42.9 | 18.4 |
| 1 3 −2 | 2.3106 | 38.95 | 2 | 67.0 | 8.2 | 75.8 | 54.8 |
| 1 3 −1 | 2.3024 | 39.09 | 2 | 31.1 | 1.8 | 42.8 | 17.4 |
| 1 2 −4 | 2.2933 | 39.25 | 2 | 74.3 | 9.9 | 44.3 | 18.5 |
| 1 −2 4 | 2.2833 | 39.43 | 2 | 70.4 | 8.8 | 88.8 | 73.6 |
| 1 −1 4 | 2.2816 | 39.46 | 2 | 77.3 | 10.6 | 58.9 | 32.4 |
| −1 2 3 | 2.2728 | 39.62 | 2 | 84.3 | 12.5 | 103.9 | 100.0 |
| −2 2 2 | 2.2661 | 39.74 | 2 | 42.4 | 3.1 | 30.1 | 8.4 |
| 2 −3 1 | 2.2607 | 39.84 | 2 | 83.9 | 12.2 | 55.5 | 28.3 |
| 2 −3 0 | 2.2479 | 40.08 | 2 | 48.1 | 4.0 | 37.1 | 12.5 |
| 1 1 3 | 2.2433 | 40.17 | 2 | 43.8 | 3.3 | 36.5 | 12.1 |
| 0 3 −4 | 2.2331 | 40.36 | 2 | 65.9 | 7.3 | 15.3 | 2.1 |
| 2 0 2 | 2.2274 | 40.46 | 2 | 44.5 | 3.3 | 26.6 | 6.3 |
| −2 1 3 | 2.2183 | 40.64 | 2 | 77.6 | 10.0 | 32.4 | 9.3 |
| 0 2 3 | 2.2103 | 40.79 | 2 | 116.9 | 22.6 | 27.8 | 6.8 |
| 1 3 −3 | 2.2010 | 40.97 | 2 | 13.3 | 0.3 | 27.2 | 6.4 |
| 2 1 1 | 2.1978 | 41.03 | 2 | 44.2 | 3.2 | 45.4 | 18.0 |
| −1 1 4 | 2.1930 | 41.13 | 2 | 55.6 | 5.0 | 20.5 | 3.6 |
| 1 2 2 | 2.1900 | 41.19 | 2 | 77.9 | 9.8 | 48.0 | 19.9 |
| 1 3 0 | 2.1800 | 41.38 | 2 | 23.4 | 0.9 | 49.6 | 21.1 |
| 0 1 4 | 2.1671 | 41.64 | 2 | 60.4 | 5.7 | 52.7 | 23.5 |
| 1 −4 1 | 2.1670 | 41.64 | 2 | 50.7 | 4.1 | 30.2 | 7.8 |
| −1 3 2 | 2.1639 | 41.71 | 2 | 35.9 | 2.0 | 30.4 | 7.8 |
| 2 −3 2 | 2.1624 | 41.74 | 2 | 85.1 | 11.4 | 49.3 | 20.5 |
| 0 4 −2 | 2.1324 | 42.35 | 2 | 106.3 | 17.2 | 82.5 | 56.0 |
| −2 3 1 | 2.1293 | 42.42 | 2 | 69.6 | 7.3 | 45.8 | 17.2 |
| 0 4 −1 | 2.1165 | 42.69 | 2 | 45.4 | 3.1 | 42.8 | 14.9 |
| 2 −2 3 | 2.1033 | 42.97 | 2 | 62.7 | 5.8 | 28.8 | 6.6 |
| 1 −4 0 | 2.0842 | 43.38 | 2 | 27.8 | 1.1 | 29.2 | 6.7 |
| 0 3 2 | 2.0817 | 43.44 | 2 | 47.4 | 3.2 | 28.2 | 6.3 |
| 0 2 −5 | 2.0747 | 43.59 | 2 | 64.4 | 5.9 | 33.1 | 8.6 |
| 1 3 −4 | 2.0163 | 44.92 | 2 | 103.7 | 14.3 | 39.6 | 11.7 |
| 2 2 0 | 2.0129 | 45.00 | 2 | 81.5 | 8.8 | 22.2 | 3.7 |
| 0 4 0 | 2.0122 | 45.02 | 2 | 55.5 | 4.1 | 36.8 | 10.0 |
| 2 2 −3 | 2.0050 | 45.19 | 2 | 96.2 | 12.2 | 30.2 | 6.7 |
| 1 3 1 | 1.9896 | 45.56 | 2 | 83.0 | 8.9 | 35.5 | 9.1 |
| 0 0 5 | 1.9783 | 45.83 | 2 | 50.7 | 3.3 | 27.7 | 5.5 |
| 1 2 −5 | 1.9663 | 46.13 | 2 | 135.2 | 22.9 | 63.9 | 28.9 |
| 2 1 2 | 1.9642 | 46.18 | 2 | 107.3 | 14.4 | 44.7 | 14.2 |
| −2 3 2 | 1.9474 | 46.60 | 2 | 76.8 | 7.2 | 32.8 | 7.5 |
| 0 3 −5 | 1.9351 | 46.91 | 2 | 30.1 | 1.1 | 33.3 | 7.7 |
| −1 4 1 | 1.9321 | 46.99 | 2 | 100.2 | 12.1 | 29.8 | 6.1 |
| 2 −4 1 | 1.9245 | 47.19 | 2 | 176.6 | 37.1 | 56.7 | 21.9 |
| −2 1 4 | 1.9237 | 47.21 | 2 | 33.1 | 1.3 | 30.5 | 6.3 |
| −1 2 4 | 1.9048 | 47.71 | 2 | 41.4 | 2.0 | 32.7 | 7.1 |
| −3 1 1 | 1.8909 | 48.08 | 2 | 21.8 | 0.5 | 45.0 | 13.4 |
| 3 −1 0 | 1.8881 | 48.16 | 2 | 21.6 | 0.5 | 35.1 | 8.1 |
| 1 −1 5 | 1.8828 | 48.30 | 2 | 90.4 | 9.2 | 26.7 | 4.7 |
| 1 2 3 | 1.8794 | 48.39 | 2 | 91.1 | 9.3 | 33.5 | 7.3 |
| 1 −4 4 | 1.8768 | 48.46 | 2 | 89.6 | 9.0 | 39.3 | 10.1 |
| 3 −2 0 | 1.8602 | 48.92 | 2 | 66.1 | 4.8 | 19.9 | 2.5 |
| 3 0 −1 | 1.8456 | 49.34 | 2 | 81.8 | 7.2 | 63.3 | 25.3 |
| 2 −2 4 | 1.8455 | 49.34 | 2 | 113.4 | 13.8 | 27.6 | 4.8 |
| −3 2 1 | 1.8360 | 49.61 | 2 | 46.4 | 2.3 | 29.4 | 5.4 |
| −3 1 2 | 1.8279 | 49.85 | 2 | 44.6 | 2.1 | 33.3 | 6.9 |
| −1 1 5 | 1.8200 | 50.08 | 2 | 97.2 | 9.8 | 22.5 | 3.1 |
| 3 0 0 | 1.8170 | 50.17 | 2 | 89.4 | 8.3 | 30.8 | 5.8 |
| 3 0 −2 | 1.8116 | 50.33 | 2 | 73.6 | 5.6 | 23.8 | 3.5 |
| 1 3 −5 | 1.8079 | 50.44 | 2 | 89.9 | 8.3 | 33.7 | 6.9 |
| 2 −3 4 | 1.7914 | 50.93 | 2 | 44.2 | 2.0 | 31.0 | 5.8 |
| 2 3 −2 | 1.7872 | 51.06 | 2 | 71.1 | 5.0 | 10.5 | 0.7 |
| 0 1 5 | 1.7862 | 51.09 | 2 | 82.1 | 6.7 | 36.7 | 8.0 |
| 1 3 2 | 1.7809 | 51.26 | 2 | 116.4 | 13.4 | 46.9 | 13.1 |
| 1 0 5 | 1.7630 | 51.82 | 2 | 134.5 | 17.4 | 33.6 | 6.6 |
| 2 1 −5 | 1.7590 | 51.94 | 2 | 173.0 | 28.6 | 69.4 | 27.9 |
| 1 −5 2 | 1.7528 | 52.14 | 2 | 91.8 | 8.0 | 32.3 | 6.0 |
| 2 1 3 | 1.7360 | 52.68 | 2 | 123.8 | 14.2 | 43.1 | 10.5 |
| 3 0 1 | 1.7338 | 52.76 | 2 | 49.7 | 2.3 | 36.7 | 7.6 |
| −3 1 3 | 1.7166 | 53.32 | 2 | 100.1 | 9.0 | 43.2 | 10.4 |
| 1 −5 3 | 1.7134 | 53.43 | 2 | 112.3 | 11.3 | 35.3 | 6.9 |
| 0 5 −2 | 1.7103 | 53.54 | 2 | 13.4 | 0.2 | 29.9 | 4.9 |
| −3 3 1 | 1.7037 | 53.76 | 2 | 90.1 | 7.2 | 24.5 | 3.3 |
| 1 2 −6 | 1.6962 | 54.02 | 2 | 48.8 | 2.1 | 35.2 | 6.8 |
| 2 3 0 | 1.6922 | 54.16 | 2 | 70.4 | 4.3 | 33.5 | 6.1 |
| 3 1 0 | 1.6756 | 54.74 | 2 | 99.2 | 8.4 | 14.9 | 1.2 |
| 1 −5 0 | 1.6748 | 54.77 | 2 | 106.6 | 9.6 | 33.2 | 5.9 |
| 2 −4 4 | 1.6656 | 55.09 | 2 | 78.1 | 5.1 | 7.8 | 0.3 |
| −2 4 2 | 1.6586 | 55.35 | 2 | 84.9 | 6.0 | 13.4 | 0.9 |
| 3 1 −3 | 1.6574 | 55.39 | 2 | 90.8 | 6.8 | 20.2 | 2.1 |
| 1 −3 6 | 1.6036 | 57.42 | 2 | 89.7 | 6.1 | 5.2 | 0.1 |
| 2 −3 5 | 1.5989 | 57.60 | 2 | 25.9 | 0.5 | 34.2 | 5.7 |
| 1 1 5 | 1.5967 | 57.69 | 2 | 71.2 | 3.8 | 45.6 | 10.2 |
| 3 −1 3 | 1.5701 | 58.76 | 2 | 81.5 | 4.8 | 23.0 | 2.5 |
| 3 2 −2 | 1.5653 | 58.96 | 2 | 31.8 | 0.7 | 33.9 | 5.4 |
| −3 4 2 | 1.4613 | 63.63 | 2 | 71.1 | 3.1 | 34.4 | 5.0 |
| 3 −5 1 | 1.4330 | 65.03 | 2 | 81.1 | 3.8 | 35.9 | 5.3 |
| 0 5 −6 | 1.4156 | 65.93 | 2 | 102.1 | 5.8 | 26.5 | 2.8 |
| 0 0 7 | 1.4131 | 66.07 | 2 | 84.7 | 4.0 | 39.3 | 6.2 |
| 1 3 4 | 1.4115 | 66.15 | 2 | 88.7 | 4.4 | 41.6 | 6.9 |
| 1 −5 6 | 1.4020 | 66.65 | 2 | 56.2 | 1.7 | 36.0 | 5.1 |
| 0 5 2 | 1.3979 | 66.88 | 2 | 102.9 | 5.8 | 44.5 | 7.8 |

### Limits

As a test, six supercells were drawn from the harmonic phonons' own distribution of displacements, with zero-point motion. This is the rms force that the harmonic constants miss in them, as a share of the whole, at the first of 100, 300 and 600 K where it passes 40%. The test's supercell is smaller than the phonons', and has harmonic constants of its own. A large share need not shift an element's mean frequency much.

| T (K) | All atoms of S8 | F | V | Sr |
| --- | --- | --- | --- | --- |
| 300 | 43% | 47% | 33% | 58% |

Texture, absorption, anomalous scattering and diffuse scattering are left out. The neutron pattern is the nuclei's alone, with no magnetic lines. In S8 43% of the rms force at 300 K isn't harmonic, so its values at that temperature and above are rough. No separate long-range electric term is added to the phonons, so the splitting of longitudinal from transverse optical modes is missing at Γ and rough near it.

## Local structure and the atoms' vibrations of polymorph S8

The phonons here are calculated in the learned interatomic potential that was used for the structure search.

Total scattering and X-ray absorption fine structure see distances between atoms, blurred by vibration. Neighbours tend to move together, so the blur is less than their separate motions would give. For two atoms joined by the unit vector d, the mean square relative displacement is σ² = d·U₁·d + d·U₂·d − 2⟨(d·u₁)(d·u₂)⟩, where U is an atom's own mean square displacement and the last term is summed over all the phonons with their phases.

### Polymorph S8

The phonons are the learned potential's, from a supercell of 2890 atoms and a mesh of 10×8×6 wave vectors. Distances are those of its static structure, with no thermal expansion.

#### Near contacts

Each row is a set of contacts that symmetry makes equal, in the first shell of its two elements. Two elements are listed if their shortest distance is within 1.25 times the larger of their nearest-neighbour distances. A shell ends at the widest gap in their distances that begins within 1.35 times the shortest. σ² is in Å². The last column is the share of the two atoms' separate motion at 300 K that their moving together removes.

| Pair | Length (Å) | In the primitive cell | σ² at 20 K | σ² at 100 K | σ² at 200 K | σ² at 300 K | σ² at 450 K | σ² at 600 K | Correlation |
| --- | --- | --- | --- | --- | --- | --- | --- | --- | --- |
| V–F | 1.720 | 1 | 0.0016 | 0.0016 | 0.0017 | 0.0018 | 0.0020 | 0.0024 | 94% |
| V–F | 1.740 | 1 | 0.0018 | 0.0018 | 0.0020 | 0.0022 | 0.0026 | 0.0031 | 90% |
| V–F | 1.752 | 1 | 0.0018 | 0.0019 | 0.0020 | 0.0022 | 0.0026 | 0.0031 | 93% |
| V–F | 1.754 | 1 | 0.0019 | 0.0019 | 0.0021 | 0.0024 | 0.0029 | 0.0035 | 89% |
| V–F | 1.754 | 1 | 0.0018 | 0.0018 | 0.0019 | 0.0021 | 0.0024 | 0.0029 | 94% |
| V–F | 1.771 | 1 | 0.0019 | 0.0020 | 0.0021 | 0.0024 | 0.0030 | 0.0036 | 92% |
| V–F | 1.772 | 1 | 0.0019 | 0.0019 | 0.0020 | 0.0022 | 0.0026 | 0.0032 | 91% |
| V–F | 1.780 | 1 | 0.0019 | 0.0019 | 0.0020 | 0.0022 | 0.0026 | 0.0032 | 94% |
| V–F | 1.784 | 1 | 0.0020 | 0.0020 | 0.0021 | 0.0023 | 0.0028 | 0.0034 | 93% |
| V–F | 1.790 | 1 | 0.0020 | 0.0020 | 0.0021 | 0.0023 | 0.0029 | 0.0035 | 90% |
| V–F | 1.803 | 1 | 0.0020 | 0.0020 | 0.0020 | 0.0022 | 0.0027 | 0.0032 | 90% |
| V–F | 1.805 | 1 | 0.0019 | 0.0019 | 0.0020 | 0.0022 | 0.0026 | 0.0031 | 92% |
| V–F | 1.805 | 1 | 0.0019 | 0.0020 | 0.0020 | 0.0022 | 0.0026 | 0.0032 | 94% |
| V–F | 1.810 | 1 | 0.0020 | 0.0020 | 0.0021 | 0.0023 | 0.0027 | 0.0033 | 92% |
| V–F | 1.815 | 1 | 0.0020 | 0.0020 | 0.0021 | 0.0023 | 0.0028 | 0.0034 | 89% |
| V–F | 1.819 | 1 | 0.0020 | 0.0020 | 0.0021 | 0.0023 | 0.0027 | 0.0033 | 93% |
| V–F | 1.842 | 1 | 0.0021 | 0.0021 | 0.0022 | 0.0025 | 0.0030 | 0.0037 | 92% |
| V–F | 1.851 | 1 | 0.0022 | 0.0022 | 0.0023 | 0.0026 | 0.0032 | 0.0039 | 92% |
| V–F | 1.859 | 1 | 0.0023 | 0.0024 | 0.0026 | 0.0031 | 0.0039 | 0.0049 | 88% |
| V–F | 1.879 | 1 | 0.0025 | 0.0026 | 0.0029 | 0.0035 | 0.0045 | 0.0056 | 85% |
| V–F | 1.889 | 1 | 0.0024 | 0.0025 | 0.0027 | 0.0032 | 0.0041 | 0.0051 | 86% |
| V–F | 1.899 | 1 | 0.0024 | 0.0024 | 0.0027 | 0.0032 | 0.0041 | 0.0051 | 87% |
| V–F | 1.916 | 1 | 0.0024 | 0.0025 | 0.0028 | 0.0033 | 0.0042 | 0.0053 | 90% |
| V–F | 1.925 | 1 | 0.0025 | 0.0027 | 0.0031 | 0.0037 | 0.0049 | 0.0062 | 85% |
| V–F | 1.935 | 1 | 0.0026 | 0.0026 | 0.0029 | 0.0034 | 0.0044 | 0.0056 | 84% |
| V–F | 1.952 | 1 | 0.0027 | 0.0028 | 0.0033 | 0.0039 | 0.0052 | 0.0066 | 89% |
| V–F | 1.963 | 1 | 0.0028 | 0.0029 | 0.0034 | 0.0041 | 0.0055 | 0.0069 | 86% |
| V–F | 1.970 | 1 | 0.0028 | 0.0030 | 0.0037 | 0.0047 | 0.0063 | 0.0081 | 81% |
| V–F | 1.976 | 1 | 0.0027 | 0.0029 | 0.0035 | 0.0042 | 0.0057 | 0.0072 | 80% |
| V–F | 1.989 | 1 | 0.0029 | 0.0031 | 0.0037 | 0.0045 | 0.0061 | 0.0078 | 83% |
| Sr–F | 2.393 | 1 | 0.0035 | 0.0040 | 0.0054 | 0.0073 | 0.0102 | 0.0133 | 79% |
| Sr–F | 2.411 | 1 | 0.0034 | 0.0041 | 0.0058 | 0.0079 | 0.0112 | 0.0146 | 75% |
| Sr–F | 2.429 | 1 | 0.0038 | 0.0044 | 0.0062 | 0.0083 | 0.0118 | 0.0154 | 74% |
| Sr–F | 2.431 | 1 | 0.0035 | 0.0042 | 0.0060 | 0.0081 | 0.0115 | 0.0150 | 80% |
| Sr–F | 2.446 | 1 | 0.0035 | 0.0042 | 0.0062 | 0.0084 | 0.0120 | 0.0156 | 74% |
| Sr–F | 2.459 | 1 | 0.0038 | 0.0046 | 0.0066 | 0.0090 | 0.0128 | 0.0168 | 74% |
| Sr–F | 2.462 | 1 | 0.0040 | 0.0046 | 0.0065 | 0.0088 | 0.0125 | 0.0163 | 76% |
| Sr–F | 2.467 | 1 | 0.0037 | 0.0048 | 0.0072 | 0.0100 | 0.0143 | 0.0188 | 74% |
| Sr–F | 2.473 | 1 | 0.0041 | 0.0052 | 0.0077 | 0.0106 | 0.0153 | 0.0201 | 61% |
| Sr–F | 2.481 | 1 | 0.0042 | 0.0051 | 0.0075 | 0.0104 | 0.0149 | 0.0195 | 75% |
| Sr–F | 2.495 | 1 | 0.0040 | 0.0050 | 0.0075 | 0.0103 | 0.0148 | 0.0194 | 66% |
| Sr–F | 2.496 | 1 | 0.0044 | 0.0056 | 0.0085 | 0.0118 | 0.0170 | 0.0223 | 79% |
| Sr–F | 2.507 | 1 | 0.0042 | 0.0054 | 0.0081 | 0.0113 | 0.0162 | 0.0213 | 70% |
| Sr–F | 2.517 | 1 | 0.0043 | 0.0053 | 0.0079 | 0.0110 | 0.0158 | 0.0208 | 67% |
| Sr–F | 2.548 | 1 | 0.0049 | 0.0064 | 0.0099 | 0.0139 | 0.0201 | 0.0265 | 58% |
| Sr–F | 2.564 | 1 | 0.0047 | 0.0064 | 0.0100 | 0.0141 | 0.0204 | 0.0269 | 64% |
| Sr–F | 2.569 | 1 | 0.0049 | 0.0062 | 0.0094 | 0.0132 | 0.0191 | 0.0251 | 57% |
| Sr–F | 2.571 | 1 | 0.0054 | 0.0072 | 0.0112 | 0.0158 | 0.0230 | 0.0304 | 66% |
| Sr–F | 2.571 | 1 | 0.0049 | 0.0064 | 0.0099 | 0.0139 | 0.0201 | 0.0265 | 56% |
| Sr–F | 2.609 | 1 | 0.0053 | 0.0085 | 0.0143 | 0.0205 | 0.0301 | 0.0398 | 56% |
| Sr–F | 2.740 | 1 | 0.0069 | 0.0137 | 0.0246 | 0.0360 | 0.0533 | 0.0707 | 16% |
| Sr–F | 2.773 | 1 | 0.0088 | 0.0171 | 0.0309 | 0.0453 | 0.0673 | 0.0894 | 10% |
| Sr–F | 2.809 | 1 | 0.0120 | 0.0274 | 0.0513 | 0.0760 | 0.1132 | 0.1506 | −8% |
| Sr–F | 2.832 | 1 | 0.0090 | 0.0175 | 0.0317 | 0.0465 | 0.0690 | 0.0917 | 20% |
| Sr–F | 2.935 | 1 | 0.0144 | 0.0398 | 0.0762 | 0.1133 | 0.1693 | 0.2254 | −21% |
| Sr–F | 3.157 | 1 | 0.0109 | 0.0272 | 0.0511 | 0.0757 | 0.1129 | 0.1501 | −24% |

Where a shell is narrow, a measurement sees its thermal σ² and the static variance of its lengths added together. By kind, and split at any gap of over 0.2 Å, these are:

| Pair | Contacts in the primitive cell | Mean length (Å) | Static variance (Å²) | Thermal σ² at 20 K (Å²) | At 300 K | Range of lengths (Å) | Range of σ² at 300 K |
| --- | --- | --- | --- | --- | --- | --- | --- |
| V–F | 30 | 1.844 | 0.0062 | 0.0022 | 0.0028 | 1.720 to 1.989 | 0.0018 to 0.0047 |
| Sr–F from 2.39 Å | 25 | 2.560 | 0.0204 | 0.0054 | 0.0217 | 2.393 to 2.935 | 0.0073 to 0.1133 |
| Sr–F from 3.16 Å | 1 | 3.157 | 0.0000 | 0.0109 | 0.0757 | 3.157 to 3.157 | 0.0757 to 0.0757 |

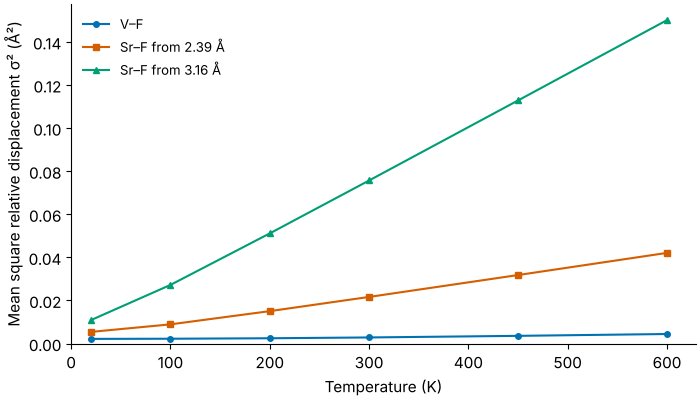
The mean σ² of each kind of near contact in S8. A stiff bond has a small value that rises slowly.

#### Pair distribution

Every pair within 13.5 Å adds a Gaussian of variance σ² at its distance. With ρᵢⱼ(r) the pairs of two elements per Å and per atom, each counted from both of its atoms, ρ the atoms per Å³ and w an element's weight, G(r) = Σ wᵢ·wⱼ·ρᵢⱼ(r)/(⟨w⟩²·r) − 4πr·ρ. Here ρ = 1/14.066. For X-rays w is taken as the atomic number, and for neutrons it is the natural element's scattering length in pymatgen's table. That length is negative for V, whose pairs with the other elements give negative peaks. At 300 K, in 1/Å²:

| r (Å) | X-rays | neutrons |
| --- | --- | --- |
| 1.20 | −1.07 | −1.07 |
| 1.30 | −1.16 | −1.16 |
| 1.40 | −1.25 | −1.25 |
| 1.50 | −1.34 | −1.34 |
| 1.60 | −1.41 | −1.43 |
| 1.70 | 0.13 | −1.65 |
| 1.80 | 3.19 | −2.00 |
| 1.90 | 1.10 | −1.92 |
| 2.00 | −0.48 | −1.89 |
| 2.10 | −1.71 | −1.88 |
| 2.20 | −1.83 | −1.82 |
| 2.30 | −1.01 | −0.76 |
| 2.40 | 1.17 | 2.55 |
| 2.50 | 2.46 | 5.61 |
| 2.60 | 1.58 | 5.46 |
| 2.70 | 0.16 | 3.43 |
| 2.80 | −0.85 | 1.47 |
| 2.90 | −1.38 | 0.37 |
| 3.00 | −1.67 | −0.21 |
| 3.10 | −1.87 | −0.62 |
| 3.20 | −1.97 | −0.95 |
| 3.30 | −1.90 | −1.20 |
| 3.40 | −1.64 | −1.17 |
| 3.50 | −1.18 | −0.75 |
| 3.60 | −0.63 | −0.95 |
| 3.70 | 0.29 | −0.48 |
| 3.80 | 1.08 | −0.44 |
| 3.90 | 1.57 | −1.08 |
| 4.00 | 2.36 | −1.10 |
| 4.10 | 2.63 | −0.93 |
| 4.20 | 1.95 | −0.71 |
| 4.30 | 1.01 | −0.47 |
| 4.40 | 0.36 | −0.25 |
| 4.50 | 0.14 | 0.01 |
| 4.60 | 0.03 | 0.27 |
| 4.70 | −0.09 | 0.53 |
| 4.80 | −0.17 | 0.81 |
| 4.90 | −0.20 | 1.10 |
| 5.00 | −0.24 | 1.26 |
| 5.10 | −0.31 | 1.20 |
| 5.20 | −0.40 | 1.00 |
| 5.30 | −0.43 | 0.74 |
| 5.40 | −0.43 | 0.49 |
| 5.50 | −0.35 | 0.29 |
| 5.60 | −0.04 | 0.15 |
| 5.70 | 0.40 | 0.00 |
| 5.80 | 0.63 | −0.18 |
| 5.90 | 0.48 | −0.34 |
| 6.00 | 0.17 | −0.46 |
| 6.10 | −0.06 | −0.58 |
| 6.20 | −0.17 | −0.70 |
| 6.30 | −0.25 | −0.78 |
| 6.40 | −0.38 | −0.83 |
| 6.50 | −0.54 | −0.82 |
| 6.60 | −0.77 | −0.75 |
| 6.70 | −0.99 | −0.62 |
| 6.80 | −1.08 | −0.47 |
| 6.90 | −1.00 | −0.28 |
| 7.00 | −0.70 | −0.01 |
| 7.10 | −0.15 | 0.34 |
| 7.20 | 0.53 | 0.69 |
| 7.30 | 1.02 | 0.97 |
| 7.40 | 1.14 | 1.14 |
| 7.50 | 1.11 | 1.13 |
| 7.60 | 1.18 | 1.00 |
| 7.70 | 1.17 | 0.80 |
| 7.80 | 0.83 | 0.56 |
| 7.90 | 0.36 | 0.31 |
| 8.00 | −0.03 | 0.03 |

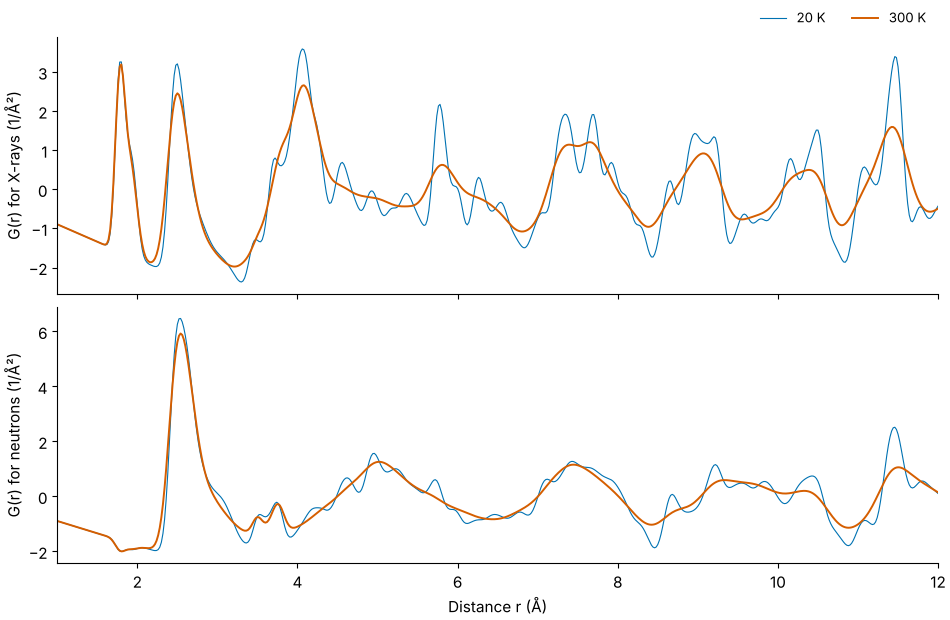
The reduced pair distribution function of S8 at 20 and 300 K, weighted for X-rays and for neutrons. The peaks' widths come from harmonic vibration alone, with no instrument's blur.

#### Kinetic energies and isotopes

An atom's kinetic energy K is half of its share of every mode's energy, and its mean force constant is its mass times its mean square angular frequency. K exceeds the classical 3kT/2 by an amount that, when hot, goes as the force constant over the mass, so among one element's sites the stiffest draws the heavy isotopes most. Modes too soft to count elsewhere are given their classical energy here. For a nominal isotope one unit heavier than the element's mean mass m, whether or not it has one, ln β = (K/kT − 3/2)/(m + 1), to first order in the mass. For the first site below at 300 K that is (46.771/25.852 − 1.5)/(19.00 + 1) = 15.46×10⁻³. Between two phases at equilibrium the difference of their 1000 ln β is the vibrational part of the fractionation, per thousand. In the heaviest elements the nucleus's size matters more.

| Element | Atoms | Nearest neighbour (Å) | K at 20 K (meV) | K at 300 K | K at 600 K | Force constant (N/m) | 1000 ln β at 300 K | At 600 K |
| --- | --- | --- | --- | --- | --- | --- | --- | --- |
| F | 1 | 1.879 | 28.238 | 46.771 | 81.774 | 130 | 15.46 | 4.08 |
| F | 1 | 1.935 | 28.236 | 46.708 | 81.722 | 128 | 15.34 | 4.03 |
| F | 1 | 1.819 | 26.715 | 47.093 | 82.045 | 139 | 16.08 | 4.34 |
| F | 1 | 1.740 | 28.852 | 48.473 | 82.880 | 166 | 18.75 | 5.15 |
| F | 1 | 1.780 | 28.886 | 48.156 | 82.641 | 158 | 18.14 | 4.92 |
| F | 1 | 1.952 | 30.533 | 48.083 | 82.484 | 152 | 18.00 | 4.77 |
| F | 1 | 1.805 | 28.815 | 47.898 | 82.481 | 153 | 17.64 | 4.76 |
| F | 1 | 1.899 | 29.175 | 47.804 | 82.378 | 149 | 17.46 | 4.66 |
| F | 1 | 1.805 | 27.526 | 47.470 | 82.262 | 146 | 16.81 | 4.55 |
| F | 1 | 1.790 | 29.383 | 48.159 | 82.611 | 157 | 18.15 | 4.89 |
| F | 1 | 1.720 | 27.919 | 49.021 | 83.280 | 180 | 19.81 | 5.54 |
| F | 1 | 1.810 | 28.725 | 47.884 | 82.470 | 152 | 17.61 | 4.75 |
| F | 1 | 1.925 | 28.991 | 47.589 | 82.249 | 145 | 17.04 | 4.54 |
| F | 1 | 1.916 | 31.647 | 48.675 | 82.811 | 162 | 19.14 | 5.08 |
| F | 1 | 1.803 | 28.346 | 47.692 | 82.372 | 149 | 17.24 | 4.66 |
| F | 1 | 1.842 | 28.125 | 47.354 | 82.148 | 142 | 16.59 | 4.44 |
| F | 1 | 1.752 | 29.085 | 48.611 | 82.941 | 168 | 19.02 | 5.21 |
| F | 1 | 1.889 | 28.437 | 46.845 | 81.809 | 131 | 15.60 | 4.11 |
| F | 1 | 1.754 | 28.933 | 48.511 | 82.877 | 166 | 18.83 | 5.15 |
| F | 1 | 1.851 | 27.785 | 47.065 | 81.971 | 136 | 16.03 | 4.27 |
| F | 1 | 1.815 | 28.097 | 47.779 | 82.427 | 151 | 17.41 | 4.71 |
| F | 1 | 1.754 | 29.681 | 48.680 | 82.966 | 169 | 19.15 | 5.23 |
| F | 1 | 1.772 | 29.155 | 48.273 | 82.707 | 160 | 18.37 | 4.98 |
| F | 1 | 1.771 | 28.690 | 48.432 | 82.825 | 164 | 18.67 | 5.10 |
| F | 1 | 1.784 | 29.223 | 48.154 | 82.623 | 157 | 18.14 | 4.90 |
| F | 1 | 1.859 | 27.983 | 47.081 | 81.977 | 136 | 16.06 | 4.28 |
| V | 1 | 1.752 | 35.523 | 51.972 | 84.783 | 605 | 9.83 | 2.69 |
| V | 1 | 1.754 | 35.481 | 51.854 | 84.714 | 599 | 9.74 | 2.67 |
| V | 1 | 1.740 | 35.248 | 51.788 | 84.683 | 596 | 9.69 | 2.65 |
| V | 1 | 1.772 | 35.345 | 51.787 | 84.658 | 593 | 9.69 | 2.64 |
| V | 1 | 1.720 | 34.783 | 51.506 | 84.541 | 585 | 9.48 | 2.60 |
| Sr | 1 | 2.431 | 11.983 | 40.317 | 78.338 | 109 | 0.67 | 0.17 |
| Sr | 1 | 2.393 | 11.280 | 40.202 | 78.281 | 101 | 0.62 | 0.16 |
| Sr | 1 | 2.429 | 11.921 | 40.276 | 78.317 | 106 | 0.65 | 0.17 |

### Limits

As a test, six supercells were drawn from the harmonic phonons' own distribution of displacements, with zero-point motion. This is the rms force that the harmonic constants miss in them, as a share of the whole, at the first of 100, 300 and 600 K where it passes 40%. The test's supercell is smaller than the phonons', and has harmonic constants of its own. A large share need not shift an element's mean frequency much.

| T (K) | All atoms of S8 | F | V | Sr |
| --- | --- | --- | --- | --- |
| 300 | 43% | 47% | 33% | 58% |

The motion is harmonic, so the peaks are symmetric. These values have no error bar of their own. The potential has no spins, so magnetic order, its heat capacity and its coupling to the lattice are left out. In S8 43% of the rms force at 300 K isn't harmonic, so its values at that temperature and above are rough. No separate long-range electric term is added to the phonons, so the splitting of longitudinal from transverse optical modes is missing at Γ and rough near it.
